# Simulated properties of Os5Pd3, polymorph S6

Os5Pd3 is treated as an alloy, with no charges. A structure search gave the polymorphs and their orderings their names. “The learned potential” is the interatomic potential of that search. PET-MAD and PET-OMat are open learned potentials, and are named wherever they're used. Our DFT code, like VASP, is a plane-wave DFT code. These logs supplement a report on the compound, whose other calculations supply the inputs that aren't derived here.

S6, an ordered state, as relaxed in r²SCAN+rVV10 with no U, in fractional coordinates:
Cm; a 4.731, b 2.732, c 35.336, α 90.0, β 92.6, γ 90.0
Pd 2a 0.138 0.000 0.466
Pd 2a 0.094 0.000 0.336
Pd 2a 0.283 0.500 0.401
Pd 2a 0.325 0.500 0.531
Pd 2a 0.513 0.000 0.596
Pd 2a 0.368 0.500 0.661
Os 2a 0.638 0.000 0.968
Os 2a 0.243 0.000 0.785
Os 2a 0.597 0.000 0.846
Os 2a 0.284 0.000 0.907
Os 2a 0.220 0.500 0.213
Os 2a 0.825 0.500 0.029
Os 2a 0.179 0.500 0.090
Os 2a 0.866 0.500 0.152
Os 2a 0.906 0.500 0.273
Os 2a 0.556 0.000 0.725
Os has 12 neighbours at 2.63–2.75 Å; Pd has 12 neighbours at 2.73–2.80 Å.

A calculation below may use another cell or other axes, or relax the structure again.

## Charges and bonding of Os5Pd3 in polymorph S6

It is one ordered structure, in space group R3m.

Bader's analysis divides space at the surfaces across which the electron density has no gradient, so that each nucleus has a basin. The basins were found in the density of all electrons, rebuilt from the projector-augmented waves, with the weights of Yu and Trinkle in critic2. The smooth valence density was then added up in them, since a grid can't resolve the cusps at the nuclei.

The cell has 16 atoms, and these vectors in Å, which fix the axes x, y and z and all fractional coordinates: a₁ = (2.3655, -1.3659, 0.0000); a₂ = (2.3655, 1.3659, 0.0000); a₃ = (0.7790, -1.3659, 35.3008). The density is that of r²SCAN+rVV10 in VASP at 600 eV, on a 14×14×1 mesh of k-points, and is tabulated on a grid of 40×40×512 points.

```
       N       E                     dE             d eps       ncg     rms          rms(c)
DAV:   1    -0.807025211914E+04   -0.80703E+04   -0.65308E+04 56709   0.105E+03    0.559E+02
DAV:   2    -0.967067632595E+03    0.71032E+04   -0.72885E+04 55654   0.154E+03    0.471E+02
DAV:   3    -0.773420294725E+03    0.19365E+03   -0.17354E+04 53336   0.700E+02    0.252E+02
DAV:   4    -0.672807962036E+03    0.10061E+03   -0.57887E+03 51104   0.325E+02    0.163E+02
DAV:   5    -0.685919071314E+03   -0.13111E+02   -0.18178E+03 47312   0.232E+02    0.155E+02
DAV:   6    -0.721752672947E+03   -0.35834E+02   -0.49410E+02 47864   0.902E+01    0.160E+02
DAV:   7    -0.688891066960E+03    0.32862E+02   -0.18126E+02 43928   0.610E+01    0.142E+02
DAV:   8    -0.704528389409E+03   -0.15637E+02   -0.25700E+02 46696   0.773E+01    0.115E+02
DAV:   9    -0.703168182117E+03    0.13602E+01   -0.42604E+01 44883   0.264E+01    0.107E+02
DAV:  10    -0.704300916035E+03   -0.11327E+01   -0.60146E+01 46368   0.381E+01    0.921E+01
DAV:  11    -0.676168064938E+03    0.28133E+02   -0.61190E+01 45707   0.269E+01    0.651E+01
DAV:  12    -0.681232146074E+03   -0.50641E+01   -0.80566E+01 43208   0.440E+01    0.751E+01
DAV:  13    -0.672898516906E+03    0.83336E+01   -0.40960E+01 44128   0.318E+01    0.686E+01
DAV:  14    -0.671224201938E+03    0.16743E+01   -0.11646E+01 43891   0.199E+01    0.715E+01
DAV:  15    -0.670874174892E+03    0.35003E+00   -0.16687E+00 47480   0.545E+00    0.705E+01
DAV:  16    -0.671932416145E+03   -0.10582E+01   -0.19653E+01 45704   0.211E+01    0.548E+01
DAV:  17    -0.672043001563E+03   -0.11059E+00   -0.26146E+00 46816   0.790E+00    0.509E+01
DAV:  18    -0.673327725266E+03   -0.12847E+01   -0.92033E+00 46512   0.214E+01    0.398E+01
DAV:  19    -0.672618988213E+03    0.70874E+00   -0.21895E+01 52440   0.219E+01    0.209E+01
DAV:  20    -0.672246561630E+03    0.37243E+00   -0.19636E+00 43472   0.653E+00    0.203E+01
DAV:  21    -0.672114095677E+03    0.13247E+00   -0.60924E-01 46976   0.534E+00    0.191E+01
DAV:  22    -0.670836551453E+03    0.12775E+01   -0.33835E+00 46992   0.751E+00    0.162E+01
DAV:  23    -0.668379238439E+03    0.24573E+01   -0.23549E+00 46496   0.106E+01    0.153E+01
DAV:  24    -0.668160439349E+03    0.21880E+00   -0.82054E-01 48288   0.587E+00    0.156E+01
DAV:  25    -0.668064332291E+03    0.96107E-01   -0.10354E-01 44992   0.156E+00    0.155E+01
DAV:  26    -0.668063491855E+03    0.84044E-03   -0.20036E-02 48944   0.722E-01    0.156E+01
DAV:  27    -0.667643533912E+03    0.41996E+00   -0.91925E-02 47864   0.228E+00    0.157E+01
DAV:  28    -0.664621023354E+03    0.30225E+01   -0.37827E+00 48880   0.157E+01    0.944E+00
DAV:  29    -0.664425820747E+03    0.19520E+00   -0.22572E+00 49272   0.774E+00    0.797E+00
DAV:  30    -0.664412677525E+03    0.13143E-01   -0.10271E+00 47040   0.601E+00    0.742E+00
DAV:  31    -0.664423501026E+03   -0.10824E-01   -0.81223E-02 42294   0.127E+00    0.757E+00
DAV:  32    -0.664414149076E+03    0.93520E-02   -0.16626E-02 51288   0.534E-01    0.747E+00
DAV:  33    -0.664411640110E+03    0.25090E-02   -0.64690E-03 45740   0.383E-01    0.750E+00
DAV:  34    -0.664418528985E+03   -0.68889E-02   -0.79004E-03 48656   0.386E-01    0.763E+00
DAV:  35    -0.664456187971E+03   -0.37659E-01   -0.56994E-02 46962   0.149E+00    0.755E+00
DAV:  36    -0.664511500339E+03   -0.55312E-01   -0.12620E-01 42232   0.241E+00    0.745E+00
DAV:  37    -0.664689349897E+03   -0.17785E+00   -0.40330E-01 46708   0.396E+00    0.910E+00
DAV:  38    -0.664472806414E+03    0.21654E+00   -0.39219E-01 44320   0.464E+00    0.701E+00
DAV:  39    -0.664351697275E+03    0.12111E+00   -0.48321E-01 48880   0.434E+00    0.506E+00
DAV:  40    -0.664401658085E+03   -0.49961E-01   -0.16429E-01 46192   0.242E+00    0.563E+00
DAV:  41    -0.664346707477E+03    0.54951E-01   -0.49751E-02 45464   0.123E+00    0.489E+00
DAV:  42    -0.664322655652E+03    0.24052E-01   -0.41116E-02 42504   0.109E+00    0.416E+00
DAV:  43    -0.664286124311E+03    0.36531E-01   -0.43170E-02 47105   0.103E+00    0.309E+00
DAV:  44    -0.664267965400E+03    0.18159E-01   -0.58096E-02 47424   0.142E+00    0.215E+00
DAV:  45    -0.664262726695E+03    0.52387E-02   -0.50614E-02 47602   0.105E+00    0.189E+00
DAV:  46    -0.664276142711E+03   -0.13416E-01   -0.43137E-02 45353   0.947E-01    0.206E+00
DAV:  47    -0.664259071774E+03    0.17071E-01   -0.27892E-02 44614   0.936E-01    0.174E+00
DAV:  48    -0.664253556332E+03    0.55154E-02   -0.10118E-02 49398   0.552E-01    0.126E+00
DAV:  49    -0.664254692334E+03   -0.11360E-02   -0.72060E-03 46952   0.561E-01    0.109E+00
DAV:  50    -0.664250782491E+03    0.39098E-02   -0.35391E-03 44424   0.268E-01    0.888E-01
DAV:  51    -0.664249738437E+03    0.10441E-02   -0.46270E-03 46744   0.325E-01    0.840E-01
DAV:  52    -0.664246289569E+03    0.34489E-02   -0.10793E-02 50168   0.499E-01    0.358E-01
DAV:  53    -0.664246542431E+03   -0.25286E-03   -0.15980E-03 43622   0.189E-01    0.296E-01
DAV:  54    -0.664246680125E+03   -0.13769E-03   -0.40691E-04 42448   0.117E-01    0.296E-01
DAV:  55    -0.664246433002E+03    0.24712E-03   -0.50009E-04 40976   0.142E-01    0.242E-01
DAV:  56    -0.664246155019E+03    0.27798E-03   -0.75775E-04 46096   0.135E-01    0.131E-01
DAV:  57    -0.664246241616E+03   -0.86597E-04   -0.16204E-03 48964   0.171E-01    0.139E-01
DAV:  58    -0.664246162198E+03    0.79418E-04   -0.31520E-04 43440   0.105E-01    0.118E-01
DAV:  59    -0.664246143352E+03    0.18847E-04   -0.81136E-05 38552   0.449E-02    0.104E-01
DAV:  60    -0.664246100682E+03    0.42670E-04   -0.22749E-04 19768   0.703E-02    0.633E-02
DAV:  61    -0.664246117499E+03   -0.16817E-04   -0.10024E-04 38872   0.483E-02    0.713E-02
DAV:  62    -0.664246095681E+03    0.21818E-04   -0.13042E-04 36320   0.803E-02    0.300E-02
DAV:  63    -0.664246101848E+03   -0.61672E-05   -0.30657E-05 17600   0.427E-02    0.364E-02
DAV:  64    -0.664246098540E+03    0.33082E-05   -0.99969E-06 16963   0.203E-02
   1 F= -.66424610E+03 E0= -.66419655E+03  d E =-.990915E-01
```

This is critic2's table, with the atoms in order of atomic number. Volumes are in bohr³, each of 0.14818 Å³. The last column has the valence electrons in each basin, and the columns cp, ncp and mult, which label the sites, aren't used. Nor are Pop and Lap, the sums of the whole density and its Laplacian, which the cusps spoil.

```
* Integrated atomic properties
# Integrable properties 1 to 4
# Id   cp   ncp   Name  Z   mult     Volume            Pop             Lap          electrons
  1    1    1      Pd   46  --   9.99960694E+01  4.44553998E+01 -3.78747705E-01  1.80022144E+01
  2    2    2      Pd   46  --   9.68938842E+01  4.55234513E+01 -3.01448347E-01  1.80604572E+01
  3    3    3      Pd   46  --   1.00547437E+02  4.42819788E+01  3.64045066E-01  1.80315649E+01
  4    4    4      Pd   46  --   9.95593173E+01  4.95441950E+01  6.78592789E-01  1.79988992E+01
  5    5    5      Pd   46  --   1.00642215E+02  4.47135291E+01 -1.90055583E-01  1.80276747E+01
  6    6    6      Pd   46  --   9.76047832E+01  4.44461262E+01 -3.60560355E-01  1.80691034E+01
  7    7    7      Os   76  --   9.37870087E+01  7.29248461E+01 -3.11578340E-02  1.59953715E+01
  8    8    8      Os   76  --   9.23546134E+01  7.72583875E+01 -1.55527009E-02  1.59549755E+01
  9    9    9      Os   76  --   9.44669447E+01  9.61795387E+01  3.47089154E-03  1.60143290E+01
  10   10   10     Os   76  --   9.42663306E+01  7.08158650E+01 -1.28088579E-01  1.60008867E+01
  11   11   11     Os   76  --   9.24501572E+01  8.14888262E+01  4.78233303E-02  1.59575573E+01
  12   12   12     Os   76  --   9.38517725E+01  9.25715059E+01  5.47395974E-02  1.59967900E+01
  13   13   13     Os   76  --   9.42829755E+01  7.26634628E+01  5.83443666E-02  1.60014950E+01
  14   14   14     Os   76  --   9.43790043E+01  7.13083636E+01  4.75582320E-02  1.60123307E+01
  15   15   15     Os   76  --   9.71624479E+01  6.96651515E+01  5.56748060E-02  1.59393948E+01
  16   16   16     Os   76  --   9.71433956E+01  7.11211527E+01  9.53620253E-02  1.59369563E+01
------------------------------------------------------------------------------------------------
  Sum                            1.53938836E+03  1.04896178E+03  4.51860771E-13  2.68000000E+02
```

critic2 took 2.4 s, reading the grids included, with 16 threads (Intel(R) Xeon(R) Processor @ 2.80GHz).

The basins hold 268.000 of the cell's 268 valence electrons, and fill 228.11 of its 228.11 Å³. An atom's charge is the valence count that the calculation gives it, less the electrons N in its basin. Its radius is that of a sphere of the basin's volume.

| Site | Atoms | Fractional position | Valence | N | Charge (e) | Volume (Å³) | Radius (Å) |
| --- | --- | --- | --- | --- | --- | --- | --- |
| Pd1 | 1 | 0.328 0.862 0.534 | 18 | 18.002 | -0.002 | 14.82 | 1.52 |
| Pd2 | 1 | 0.242 0.906 0.664 | 18 | 18.061 | -0.061 | 14.36 | 1.51 |
| Pd3 | 1 | 0.619 0.217 0.599 | 18 | 18.032 | -0.032 | 14.90 | 1.53 |
| Pd4 | 1 | 0.706 0.175 0.469 | 18 | 17.999 | +0.001 | 14.75 | 1.52 |
| Pd5 | 1 | 0.083 0.487 0.404 | 18 | 18.028 | -0.028 | 14.91 | 1.53 |
| Pd6 | 1 | 0.793 0.132 0.339 | 18 | 18.069 | -0.069 | 14.46 | 1.51 |
| Os1 | 1 | 0.331 0.362 0.032 | 16 | 15.995 | +0.005 | 13.90 | 1.49 |
| Os2 | 1 | 0.542 0.757 0.215 | 16 | 15.955 | +0.045 | 13.69 | 1.48 |
| Os3 | 1 | 0.249 0.403 0.154 | 16 | 16.014 | -0.014 | 14.00 | 1.50 |
| Os4 | 1 | 0.623 0.716 0.093 | 16 | 16.001 | -0.001 | 13.97 | 1.49 |
| Os5 | 1 | 0.493 0.280 0.787 | 16 | 15.958 | +0.042 | 13.70 | 1.48 |
| Os6 | 1 | 0.704 0.675 0.971 | 16 | 15.997 | +0.003 | 13.91 | 1.49 |
| Os7 | 1 | 0.412 0.321 0.910 | 16 | 16.002 | -0.002 | 13.97 | 1.49 |
| Os8 | 1 | 0.786 0.634 0.848 | 16 | 16.012 | -0.012 | 13.99 | 1.49 |
| Os9 | 1 | 0.866 0.594 0.727 | 16 | 15.939 | +0.061 | 14.40 | 1.51 |
| Os10 | 1 | 0.169 0.444 0.275 | 16 | 15.937 | +0.063 | 14.40 | 1.51 |

For an error bar the charges were found again in r²SCAN with lighter settings: 500 eV, a 10×10×1 mesh, a grid of 36×36×432 points and no rVV10.

```
* Integrated atomic properties
# Integrable properties 1 to 4
# Id   cp   ncp   Name  Z   mult     Volume            Pop             Lap          electrons
  1    1    1      Pd   46  --   1.00007543E+02  4.40769439E+01  3.07561871E-01  1.80037599E+01
  2    2    2      Pd   46  --   9.68802713E+01  4.42292524E+01 -3.81970987E-01  1.80602578E+01
  3    3    3      Pd   46  --   1.00592444E+02  4.44601621E+01 -7.13852646E-01  1.80320782E+01
  4    4    4      Pd   46  --   9.95672324E+01  4.38805880E+01  2.86481196E-01  1.79995478E+01
  5    5    5      Pd   46  --   1.00666430E+02  4.39973836E+01 -3.90358292E-01  1.80293552E+01
  6    6    6      Pd   46  --   9.75769135E+01  4.41679838E+01 -9.18803482E-02  1.80673238E+01
  7    7    7      Os   76  --   9.37986917E+01  7.66715818E+01 -1.41306252E-01  1.59954364E+01
  8    8    8      Os   76  --   9.23364651E+01  7.43825902E+01  9.40108442E-02  1.59539504E+01
  9    9    9      Os   76  --   9.44643294E+01  6.91719558E+01  1.21448739E-02  1.60133404E+01
  10   10   10     Os   76  --   9.42831477E+01  7.62211408E+01  6.11277716E-02  1.60026399E+01
  11   11   11     Os   76  --   9.24173801E+01  8.69665002E+01  1.58344028E-01  1.59564453E+01
  12   12   12     Os   76  --   9.38647665E+01  6.94792787E+01  1.16594425E-02  1.59974175E+01
  13   13   13     Os   76  --   9.42901952E+01  7.31520829E+01  8.66469020E-02  1.60025015E+01
  14   14   14     Os   76  --   9.43877526E+01  7.09629961E+01 -8.35601551E-02  1.60113436E+01
  15   15   15     Os   76  --   9.71358537E+01  7.04182897E+01  3.77174582E-01  1.59386355E+01
  16   16   16     Os   76  --   9.71189397E+01  7.82434236E+01  4.07777169E-01  1.59359604E+01
------------------------------------------------------------------------------------------------
  Sum                            1.53938836E+03  1.01048215E+03  1.91109351E-11  2.67999994E+02
```

critic2 took 1.9 s, reading the grids included, with 16 threads (AMD EPYC).

The error bar is the size of the change in each element's mean. It covers the settings, but neither the functional nor the choice of how to divide space.

| Element | First run (e) | Lighter settings (e) | ± |
| --- | --- | --- | --- |
| Os | +0.019 | +0.019 | 0.000 |
| Pd | -0.032 | -0.032 | 0.000 |

Hirshfeld's rule divides space otherwise. It shares the density at each point among the atoms in proportion to their free, neutral densities, and usually gives smaller charges. Here it was applied to the smooth valence density of the first run.

```
* Integrated atomic properties
# Integrable properties 1 to 4
# Id   cp   ncp   Name  Z   mult     Volume            Pop             Lap          electrons
  1    1    1      Pd   46  --   9.99181934E+01  4.44525159E+01  6.42744138E-04  1.79993303E+01
  2    2    2      Pd   46  --   9.37301792E+01  4.53589395E+01 -6.02961188E-01  1.78941275E+01
  3    3    3      Pd   46  --   1.00061923E+02  4.42637726E+01 -2.90756223E-02  1.80133446E+01
  4    4    4      Pd   46  --   9.96057690E+01  4.95461667E+01 -5.94983062E-03  1.80008673E+01
  5    5    5      Pd   46  --   1.00191302E+02  4.46975388E+01 -2.23340679E-02  1.80116868E+01
  6    6    6      Pd   46  --   9.42880419E+01  4.42751796E+01 -6.03964176E-01  1.78963548E+01
  7    7    7      Os   76  --   9.38586119E+01  7.29289494E+01  1.32549656E-02  1.59994568E+01
  8    8    8      Os   76  --   9.29824191E+01  7.72942649E+01  4.07159382E-02  1.59907946E+01
  9    9    9      Os   76  --   9.42830556E+01  9.61688378E+01 -3.23416364E-02  1.60036382E+01
  10   10   10     Os   76  --   9.42405569E+01  7.08146414E+01  1.31191591E-02  1.59996771E+01
  11   11   11     Os   76  --   9.30438779E+01  8.15225689E+01  2.13588230E-02  1.59912333E+01
  12   12   12     Os   76  --   9.39000373E+01  9.25742272E+01 -1.95478675E-02  1.59995134E+01
  13   13   13     Os   76  --   9.42478192E+01  7.26616838E+01  8.75889265E-03  1.59997214E+01
  14   14   14     Os   76  --   9.42241883E+01  7.12993310E+01 -1.58389535E-03  1.60033232E+01
  15   15   15     Os   76  --   1.00387256E+02  6.98229369E+01  6.13290386E-01  1.60990522E+01
  16   16   16     Os   76  --   1.00425126E+02  7.12802258E+01  6.06617374E-01  1.60978789E+01
------------------------------------------------------------------------------------------------
  Sum                            1.53938836E+03  1.04896178E+03 -1.54651403E-09  2.68000000E+02
```

critic2 took 10.1 s, reading the grids included, with 16 threads (Intel(R) Xeon(R) Processor @ 2.80GHz).

| Element | Valence | Mean N | Hirshfeld charge (e) | Bader charge (e) |
| --- | --- | --- | --- | --- |
| Os | 16 | 16.018 | -0.018 | +0.019 |
| Pd | 18 | 17.969 | +0.031 | -0.032 |

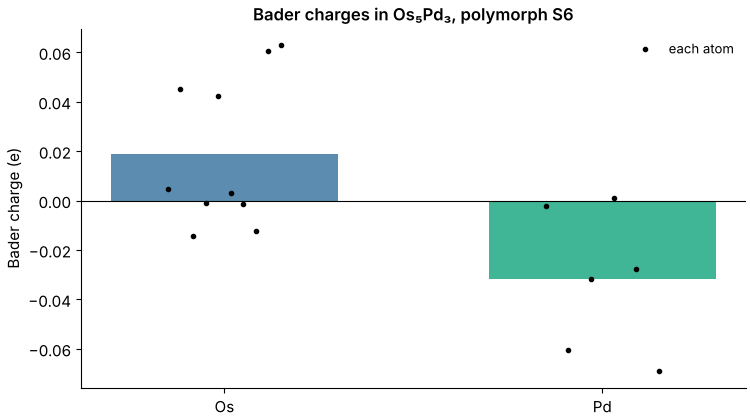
The Bader charge of each atom (dots) and each element's mean (bars).

Neighbours are pairs with no third atom in the sphere that they span, and within 1.2 times either atom's nearest distance, with each distance scaled by the two covalent radii. A contact with under a fifth of the density of the densest one between the same elements is left out, as is one whose line dips twice. Along each pair's straight line the density of all electrons was interpolated, and its least value found. That lies close to the bond critical point of an unbent bond. It is low where closed shells touch, and higher where electrons are shared. Its place divides the distance into two radii.

| Pair | Distance (Å) | In the cell | Least density (e/Å³) | First radius (Å) | Second radius (Å) |
| --- | --- | --- | --- | --- | --- |
| Os10–Os2 | 2.629 | 2 | 0.549 | 1.31 | 1.31 |
| Os10–Os2 | 2.630 | 1 | 0.549 | 1.31 | 1.31 |
| Os5–Os9 | 2.633 | 3 | 0.545 | 1.32 | 1.32 |
| Os1–Os6 | 2.667 | 1 | 0.509 | 1.33 | 1.33 |
| Os1–Os6 | 2.668 | 2 | 0.509 | 1.33 | 1.33 |
| Os1–Os4 | 2.669 | 3 | 0.508 | 1.33 | 1.33 |
| Os5–Os8 | 2.670 | 3 | 0.507 | 1.33 | 1.33 |
| Os6–Os7 | 2.670 | 3 | 0.507 | 1.33 | 1.33 |
| Os2–Os3 | 2.671 | 3 | 0.506 | 1.34 | 1.34 |
| Os7–Os8 | 2.681 | 3 | 0.495 | 1.34 | 1.34 |
| Os3–Os4 | 2.682 | 3 | 0.494 | 1.34 | 1.34 |
| Os1–Os1 | 2.732 | 3 | 0.449 | 1.37 | 1.37 |
| Os2–Os2 | 2.732 | 3 | 0.448 | 1.37 | 1.37 |
| Os3–Os3 | 2.732 | 3 | 0.448 | 1.37 | 1.37 |
| Os4–Os4 | 2.732 | 3 | 0.448 | 1.37 | 1.37 |
| Os5–Os5 | 2.732 | 3 | 0.448 | 1.37 | 1.37 |
| Os6–Os6 | 2.732 | 3 | 0.448 | 1.37 | 1.37 |
| Os7–Os7 | 2.732 | 3 | 0.448 | 1.37 | 1.37 |
| Os8–Os8 | 2.732 | 3 | 0.448 | 1.37 | 1.37 |
| Os9–Os9 | 2.732 | 3 | 0.449 | 1.37 | 1.37 |
| Os10–Os10 | 2.732 | 3 | 0.449 | 1.37 | 1.37 |
| Os9–Pd2 | 2.749 | 2 | 0.358 | 1.37 | 1.37 |
| Os9–Pd2 | 2.750 | 1 | 0.358 | 1.38 | 1.38 |
| Os10–Pd6 | 2.754 | 3 | 0.355 | 1.38 | 1.38 |
| Pd1–Pd1 | 2.732 | 3 | 0.305 | 1.37 | 1.37 |
| Pd2–Pd2 | 2.732 | 3 | 0.308 | 1.37 | 1.37 |
| Pd3–Pd3 | 2.732 | 3 | 0.306 | 1.37 | 1.37 |
| Pd4–Pd4 | 2.732 | 3 | 0.305 | 1.37 | 1.37 |
| Pd5–Pd5 | 2.732 | 3 | 0.306 | 1.37 | 1.37 |
| Pd6–Pd6 | 2.732 | 3 | 0.308 | 1.37 | 1.37 |
| Pd1–Pd4 | 2.773 | 2 | 0.283 | 1.39 | 1.39 |
| Pd4–Pd5 | 2.776 | 2 | 0.282 | 1.39 | 1.39 |
| Pd1–Pd4 | 2.777 | 1 | 0.281 | 1.39 | 1.39 |
| Pd4–Pd5 | 2.780 | 1 | 0.280 | 1.39 | 1.39 |
| Pd2–Pd3 | 2.782 | 3 | 0.278 | 1.39 | 1.39 |
| Pd1–Pd3 | 2.789 | 3 | 0.275 | 1.39 | 1.39 |
| Pd5–Pd6 | 2.799 | 3 | 0.271 | 1.40 | 1.40 |

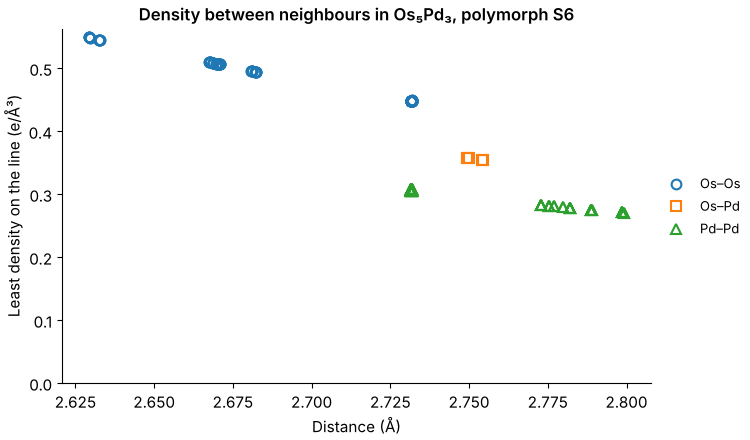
The least electron density on the straight line between each pair of neighbours, against their distance.

This is the density in e/Å³ along the densest contact of each pair of elements, against the share of the way from the first atom to the second.

| Share | Os–Os, 2.63 Å | Os–Pd, 2.75 Å | Pd–Pd, 2.73 Å |
| --- | --- | --- | --- |
| 0.15 | 26.6 | 22.3 | 14.6 |
| 0.20 | 9.81 | 8.47 | 8.14 |
| 0.25 | 4.49 | 3.71 | 3.7 |
| 0.30 | 2.13 | 1.67 | 1.66 |
| 0.35 | 1.14 | 0.849 | 0.819 |
| 0.40 | 0.746 | 0.522 | 0.477 |
| 0.45 | 0.589 | 0.392 | 0.344 |
| 0.50 | 0.549 | 0.358 | 0.308 |
| 0.55 | 0.592 | 0.39 | 0.344 |
| 0.60 | 0.749 | 0.51 | 0.477 |
| 0.65 | 1.14 | 0.828 | 0.819 |
| 0.70 | 2.12 | 1.62 | 1.66 |
| 0.75 | 4.46 | 3.57 | 3.7 |
| 0.80 | 9.75 | 7.9 | 8.14 |
| 0.85 | 26.6 | 14.4 | 14.6 |

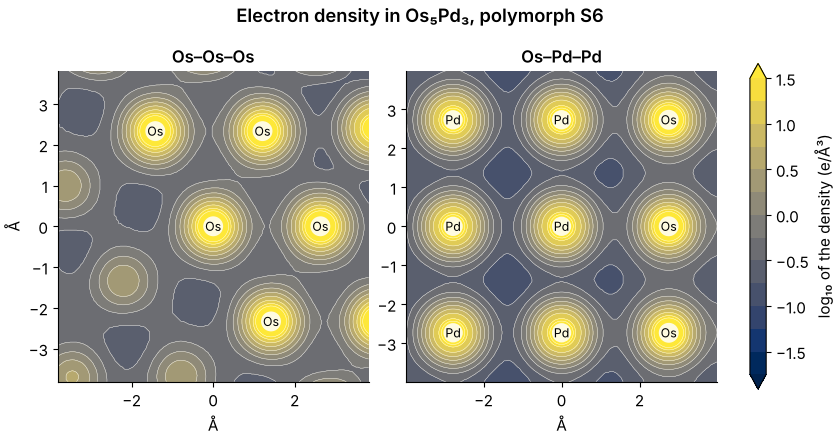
The density of all electrons in planes through Os–Os–Os and Os–Pd–Pd, with contours a quarter of a decade apart. Atoms within 0.35 Å of a plane are labelled.

The electron localisation function, ELF, is near 1 where electrons pair, 0.5 in a uniform gas, and near 0 between closed shells. It was found from the smooth valence orbitals on a grid of 16×16×216 points, so it is only qualitative near a nucleus, and means nothing inside the cores. These are its values along the same lines.

| Share | Os–Os | Os–Pd | Pd–Pd |
| --- | --- | --- | --- |
| 0.25 | 0.66 | 0.62 | 0.58 |
| 0.30 | 0.49 | 0.43 | 0.44 |
| 0.35 | 0.36 | 0.29 | 0.30 |
| 0.40 | 0.35 | 0.24 | 0.23 |
| 0.45 | 0.40 | 0.26 | 0.20 |
| 0.50 | 0.44 | 0.28 | 0.19 |
| 0.55 | 0.40 | 0.28 | 0.20 |
| 0.60 | 0.35 | 0.26 | 0.23 |
| 0.65 | 0.36 | 0.30 | 0.30 |
| 0.70 | 0.47 | 0.43 | 0.44 |
| 0.75 | 0.65 | 0.57 | 0.58 |

| Pair | Mean ELF where the density is least |
| --- | --- |
| Os–Os | 0.41 |
| Os–Pd | 0.28 |
| Pd–Pd | 0.18 |

Its maxima above 0.6 that lie over 0.45 Å from every nucleus mark bonding pairs, lone pairs, or the closed outer shell of an anion or a cation. One this close to a heavy atom can lie inside its core. In a void with almost no density the function is unreliable. This is the highest beside each site.

| Nearest site | ELF | Fractional position | Distance (Å) | Next nearest | Its distance (Å) |
| --- | --- | --- | --- | --- | --- |
| Pd4 | 0.68 | 0.812 0.250 0.477 | 0.52 | Pd1 | 2.42 |
| Pd2 | 0.68 | 0.438 0.812 0.657 | 0.50 | Pd3 | 2.50 |
| Pd6 | 0.67 | 0.625 0.188 0.347 | 0.49 | Pd5 | 2.34 |
| Pd1 | 0.67 | 0.312 0.000 0.523 | 0.52 | Pd4 | 2.32 |
| Pd5 | 0.67 | 0.188 0.562 0.412 | 0.51 | Pd4 | 2.43 |
| Pd3 | 0.67 | 0.688 0.062 0.588 | 0.52 | Pd1 | 2.37 |

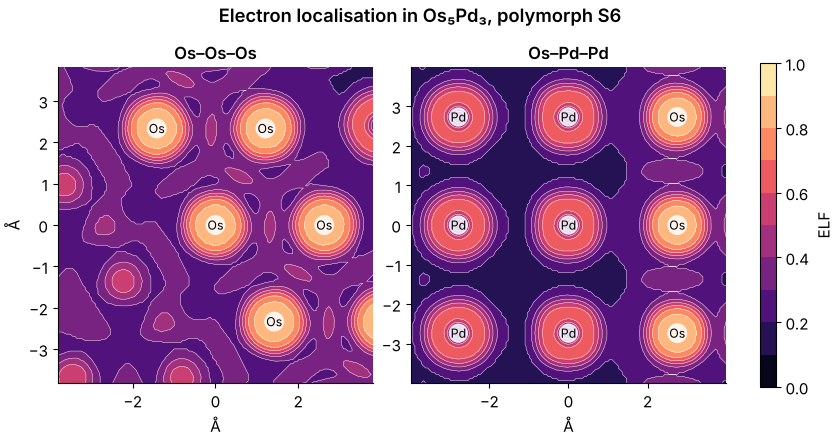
The electron localisation function of the valence electrons in planes through Os–Os–Os and Os–Pd–Pd. Atoms within 0.35 Å of a plane are labelled, and values inside their cores mean nothing. Any specks or ragged edges where the density is low are numerical noise.

VASP averages an electron's electrostatic energy in the smooth density over a small sphere round each nucleus. Between atoms of one element, a lower energy tends to bind the core electrons more tightly. It isn't a core level, which also feels exchange and correlation, and the true shape of the atom's own shells inside its sphere. So calculated core levels can split by more or less. These are VASP's values in eV, with the atoms in order of atomic number.

```
 average (electrostatic) potential at core
       1 -90.7840       2 -91.1676       3 -90.7590       4 -90.7645       5 -90.7680
       6 -91.1520       7 -93.1178       8 -93.1750       9 -93.0808      10 -93.1121
      11 -93.1686      12 -93.1195      13 -93.1137      14 -93.0804      15 -92.9778
      16 -92.9814
```

| Site | Energy at the core (eV) | Below the element's mean (eV) | Madelung potential of the Bader charges (V) |
| --- | --- | --- | --- |
| Pd1 | -90.784 | -0.12 | -5.91 |
| Pd2 | -91.168 | +0.27 | -2.46 |
| Pd3 | -90.759 | -0.14 | -5.19 |
| Pd4 | -90.764 | -0.13 | -5.91 |
| Pd5 | -90.768 | -0.13 | -5.26 |
| Pd6 | -91.152 | +0.25 | -2.55 |
| Os1 | -93.118 | +0.03 | +3.69 |
| Os2 | -93.175 | +0.08 | +3.03 |
| Os3 | -93.081 | -0.01 | +3.68 |
| Os4 | -93.112 | +0.02 | – |
| Os5 | -93.169 | +0.08 | +3.04 |
| Os6 | -93.120 | +0.03 | +3.68 |
| Os7 | -93.114 | +0.02 | +3.56 |
| Os8 | -93.080 | -0.01 | +3.65 |
| Os9 | -92.978 | -0.11 | +0.72 |
| Os10 | -92.981 | -0.11 | +0.64 |

The Madelung potentials are Ewald sums over point charges at the other nuclei. A higher one binds electrons more tightly, but it leaves out the atom's own charge and the shapes of its neighbours, so it need not follow small shifts. Their energy, E = ½ Σ qV, is 0.03 eV per atom with the Bader charges.

## Vibrations at the zone centre, in DFT: polymorph S6 of Os5Pd3

### The relaxed cell

Frequencies are curvatures of the energy at its minimum, and a low one moves a lot with a small error in the structure. So the cell and the atoms were relaxed again with the settings that give the forces: r²SCAN+rVV10 in our DFT code, with projector-augmented waves up to 500 eV and a mesh of 15×15×1 k-points through Γ. All the runs here are without spin polarisation or spin–orbit coupling, so what follows holds for the unpolarised crystal only. Our DFT code's steps follow, between which the energy can also shift slightly as the basis follows the cell. The aim was forces under 0.004 eV/Å and stresses under 0.01 GPa.

| Step | Energy above the lowest (meV/atom) | Largest force component (eV/Å) | Pressure (GPa) |
| --- | --- | --- | --- |
| 1 | 0.182 | 0.0829 | -0.908 |
| 2 | 0.153 | 0.1228 | 0.006 |
| 3 | 0.003 | 0.0059 | -0.013 |
| 4 | 0.001 | 0.0027 | -0.004 |
| 5 | 0.000 | 0.0002 | 0.000 |

The volume went from 14.257 to 14.219 Å³ per atom. The total energy at rest is -9740.7662 eV per atom, which compares only with runs of the same build and settings. The space group is Cm and the point group m. The primitive cell that it returned, averaged over that symmetry, has these vectors, as rows in Å. They fix the Cartesian axes x, y and z of every tensor below:

```
 2.3623  -1.3639   0.0003
 2.3623   1.3638  -0.0001
 0.7796   1.3586  35.3075
```

The conventional cell, to whose axes a, b and c the modes' labels refer, is:

```
-2.3622  -4.0915   0.0005
 2.3623  -1.3639   0.0003
 0.7796   1.3586  35.3075
```

| Atom | Fractional coordinates in the primitive cell |
| --- | --- |
| Pd1 | 0.13579 0.67355 0.46646 |
| Pd2 | 0.09326 0.75861 0.33636 |
| Pd3 | 0.78145 0.38224 0.40131 |
| Pd4 | 0.82492 0.29529 0.53103 |
| Pd5 | 0.51501 0.91511 0.59573 |
| Pd6 | 0.86970 0.20574 0.66120 |
| Os1 | 0.63802 0.66909 0.96837 |
| Os2 | 0.24382 0.45749 0.78481 |
| Os3 | 0.59736 0.75041 0.84579 |
| Os4 | 0.28450 0.37614 0.90740 |
| Os5 | 0.71902 0.50709 0.21288 |
| Os6 | 0.32479 0.29556 0.02931 |
| Os7 | 0.67833 0.58847 0.09033 |
| Os8 | 0.36548 0.21418 0.15189 |
| Os9 | 0.40539 0.13436 0.27249 |
| Os10 | 0.55742 0.83029 0.72530 |

On the 15×15×1 k-mesh, r²SCAN+rVV10 gives this structure no gap. The levels are filled as a metal's, with a Gaussian smearing of 0.1 eV, and the frequencies can depend on both that width and the mesh. The response to an electric field wasn't calculated, as that is done here only for gaps above 0.3 eV.

### Displaced cells and force constants

Each atom that symmetry doesn't relate to an earlier one was moved by 0.015 Å, in as many directions as its site's symmetry needs, and in both senses unless symmetry turns one into the other. That takes 64 cells, where there would be 96 without symmetry. Our DFT code returned these energies in eV (at zero smearing) and forces along x, y and z in eV/Å, with the shifts in Å:

```
at rest; energy -155852.258972
Pd1 0.00000 -0.00001 0.00009
Pd2 -0.00001 -0.00002 -0.00006
Pd3 0.00007 0.00012 -0.00011
Pd4 -0.00001 -0.00002 -0.00007
Pd5 0.00003 0.00004 0.00016
Pd6 -0.00004 -0.00007 -0.00008
Os1 0.00001 0.00001 -0.00005
Os2 0.00012 0.00020 -0.00006
Os3 -0.00010 -0.00017 0.00013
Os4 0.00002 0.00003 0.00006
Os5 -0.00007 -0.00012 0.00009
Os6 -0.00001 -0.00001 0.00007
Os7 -0.00003 -0.00006 -0.00008
Os8 0.00011 0.00018 -0.00012
Os9 -0.00004 -0.00008 0.00007
Os10 -0.00002 -0.00004 -0.00004

Pd1 moved by 0.01299 0.00750 0.00000; energy -155852.258842
Pd1 -0.01507 -0.00979 -0.00013
Pd2 0.00024 0.00005 0.00002
Pd3 0.00623 0.00422 -0.00032
Pd4 0.00977 0.00623 0.00036
Pd5 -0.00128 -0.00077 0.00012
Pd6 0.00007 0.00008 -0.00006
Os1 -0.00003 -0.00001 -0.00006
Os2 0.00006 0.00020 -0.00001
Os3 -0.00010 -0.00013 0.00013
Os4 0.00009 0.00006 0.00003
Os5 -0.00007 -0.00010 0.00013
Os6 0.00003 0.00002 0.00008
Os7 -0.00009 -0.00010 -0.00004
Os8 0.00011 0.00016 -0.00016
Os9 0.00008 0.00001 -0.00005
Os10 -0.00005 -0.00012 -0.00006

Pd1 moved by -0.01299 -0.00750 0.00000; energy -155852.258830
Pd1 0.01546 0.00906 0.00016
Pd2 -0.00026 -0.00011 -0.00007
Pd3 -0.00629 -0.00362 -0.00047
Pd4 -0.00999 -0.00590 0.00015
Pd5 0.00133 0.00086 0.00022
Pd6 -0.00015 -0.00022 -0.00006
Os1 0.00005 0.00004 -0.00003
Os2 0.00017 0.00021 -0.00010
Os3 -0.00010 -0.00021 0.00012
Os4 -0.00005 0.00000 0.00008
Os5 -0.00007 -0.00014 0.00005
Os6 -0.00005 -0.00004 0.00005
Os7 0.00003 -0.00002 -0.00013
Os8 0.00010 0.00021 -0.00004
Os9 -0.00017 -0.00016 0.00012
Os10 0.00000 0.00004 -0.00005

Pd1 moved by 0.00033 0.00058 0.01499; energy -155852.257816
Pd1 -0.00049 -0.00088 -0.14868
Pd2 -0.00001 -0.00002 0.00225
Pd3 0.00022 0.00039 0.06865
Pd4 0.00034 0.00060 0.07803
Pd5 0.00003 0.00005 -0.00012
Pd6 -0.00005 -0.00008 -0.00062
Os1 0.00000 -0.00001 -0.00009
Os2 0.00014 0.00024 -0.00045
Os3 -0.00010 -0.00018 0.00002
Os4 0.00003 0.00005 0.00015
Os5 -0.00007 -0.00012 0.00105
Os6 -0.00002 -0.00004 0.00033
Os7 -0.00003 -0.00005 -0.00041
Os8 0.00011 0.00019 -0.00013
Os9 -0.00005 -0.00009 -0.00079
Os10 -0.00002 -0.00004 0.00081

Pd1 moved by -0.00033 -0.00058 -0.01499; energy -155852.257875
Pd1 0.00047 0.00084 0.14886
Pd2 -0.00001 -0.00002 -0.00237
Pd3 -0.00010 -0.00019 -0.07302
Pd4 -0.00032 -0.00057 -0.07396
Pd5 0.00003 0.00005 0.00039
Pd6 -0.00004 -0.00007 0.00042
Os1 0.00002 0.00003 -0.00001
Os2 0.00010 0.00017 0.00031
Os3 -0.00009 -0.00016 0.00023
Os4 0.00001 0.00002 -0.00003
Os5 -0.00007 -0.00012 -0.00089
Os6 0.00001 0.00002 -0.00019
Os7 -0.00004 -0.00007 0.00026
Os8 0.00010 0.00017 -0.00012
Os9 -0.00004 -0.00007 0.00098
Os10 -0.00002 -0.00004 -0.00088

Pd2 moved by 0.01299 0.00750 0.00000; energy -155852.258739
Pd1 0.00025 0.00006 0.00005
Pd2 -0.02792 -0.01601 0.00009
Pd3 0.00851 0.00525 0.00028
Pd4 0.00004 0.00005 -0.00009
Pd5 -0.00003 0.00006 0.00021
Pd6 0.00007 -0.00005 -0.00005
Os1 -0.00031 -0.00015 -0.00004
Os2 0.00026 0.00028 -0.00002
Os3 -0.00007 -0.00016 0.00004
Os4 0.00016 0.00007 0.00008
Os5 0.00493 0.00266 0.00007
Os6 0.00012 0.00003 0.00011
Os7 -0.00004 -0.00001 -0.00014
Os8 0.00001 0.00014 -0.00004
Os9 0.01419 0.00787 -0.00054
Os10 -0.00018 -0.00009 0.00000

Pd2 moved by -0.01299 -0.00750 0.00000; energy -155852.258723
Pd1 -0.00025 -0.00010 0.00007
Pd2 0.02775 0.01620 0.00028
Pd3 -0.00856 -0.00470 0.00029
Pd4 -0.00007 -0.00007 -0.00006
Pd5 0.00009 0.00003 0.00012
Pd6 -0.00016 -0.00009 -0.00010
Os1 0.00033 0.00017 -0.00004
Os2 -0.00002 0.00012 -0.00009
Os3 -0.00013 -0.00018 0.00021
Os4 -0.00012 -0.00001 0.00001
Os5 -0.00504 -0.00295 0.00027
Os6 -0.00012 -0.00006 0.00006
Os7 -0.00003 -0.00010 -0.00010
Os8 0.00021 0.00022 -0.00011
Os9 -0.01401 -0.00849 -0.00072
Os10 0.00013 0.00001 -0.00010

Pd2 moved by 0.00033 0.00058 0.01499; energy -155852.257541
Pd1 0.00003 0.00005 0.00239
Pd2 -0.00076 -0.00136 -0.18137
Pd3 0.00032 0.00058 0.07209
Pd4 0.00000 -0.00001 -0.00023
Pd5 0.00001 0.00002 0.00027
Pd6 -0.00003 -0.00006 -0.00011
Os1 -0.00001 -0.00002 0.00062
Os2 0.00014 0.00024 -0.00001
Os3 -0.00012 -0.00021 0.00027
Os4 0.00005 0.00009 -0.00026
Os5 0.00006 0.00010 0.02327
Os6 0.00002 0.00003 0.00004
Os7 -0.00004 -0.00007 -0.00330
Os8 0.00011 0.00018 0.00362
Os9 0.00028 0.00051 0.08286
Os10 -0.00004 -0.00007 -0.00016

Pd2 moved by -0.00033 -0.00058 -0.01499; energy -155852.257653
Pd1 -0.00003 -0.00006 -0.00222
Pd2 0.00076 0.00135 0.18355
Pd3 -0.00016 -0.00029 -0.06814
Pd4 -0.00002 -0.00003 0.00007
Pd5 0.00004 0.00007 0.00004
Pd6 -0.00005 -0.00009 -0.00003
Os1 0.00003 0.00005 -0.00068
Os2 0.00010 0.00018 -0.00010
Os3 -0.00008 -0.00013 -0.00005
Os4 -0.00002 -0.00003 0.00039
Os5 -0.00020 -0.00036 -0.02391
Os6 -0.00003 -0.00005 0.00003
Os7 -0.00003 -0.00004 0.00321
Os8 0.00011 0.00018 -0.00383
Os9 -0.00041 -0.00074 -0.08841
Os10 -0.00001 -0.00001 0.00006

Pd3 moved by 0.01299 0.00750 0.00000; energy -155852.258829
Pd1 0.00635 0.00375 0.00033
Pd2 0.00863 0.00477 -0.00030
Pd3 -0.01525 -0.00846 -0.00011
Pd4 0.00006 -0.00007 0.00005
Pd5 0.00005 0.00006 0.00013
Pd6 -0.00044 -0.00035 -0.00010
Os1 0.00006 0.00005 -0.00004
Os2 0.00000 0.00011 -0.00008
Os3 0.00002 -0.00011 0.00014
Os4 -0.00007 -0.00001 0.00006
Os5 0.00105 0.00058 0.00005
Os6 -0.00008 -0.00010 0.00007
Os7 -0.00001 -0.00006 -0.00012
Os8 0.00004 0.00015 -0.00005
Os9 -0.00061 -0.00046 0.00003
Os10 0.00021 0.00015 -0.00008

Pd3 moved by -0.01299 -0.00750 0.00000; energy -155852.258856
Pd1 -0.00617 -0.00409 0.00035
Pd2 -0.00845 -0.00518 -0.00037
Pd3 0.01500 0.00936 0.00001
Pd4 -0.00009 0.00006 -0.00018
Pd5 -0.00001 0.00004 0.00020
Pd6 0.00035 0.00021 -0.00004
Os1 -0.00005 -0.00003 -0.00006
Os2 0.00024 0.00030 -0.00004
Os3 -0.00022 -0.00024 0.00011
Os4 0.00011 0.00008 0.00006
Os5 -0.00119 -0.00083 0.00013
Os6 0.00007 0.00008 0.00008
Os7 -0.00006 -0.00005 -0.00006
Os8 0.00018 0.00021 -0.00015
Os9 0.00052 0.00032 -0.00002
Os10 -0.00026 -0.00023 -0.00001

Pd3 moved by 0.00033 0.00058 0.01499; energy -155852.257811
Pd1 0.00021 0.00039 0.07299
Pd2 0.00018 0.00033 0.06792
Pd3 -0.00034 -0.00063 -0.14582
Pd4 -0.00001 -0.00002 0.00091
Pd5 0.00000 0.00000 0.00033
Pd6 -0.00004 -0.00006 -0.00029
Os1 0.00001 0.00001 0.00020
Os2 0.00012 0.00021 -0.00029
Os3 -0.00011 -0.00019 0.00012
Os4 0.00003 0.00005 0.00002
Os5 -0.00004 -0.00007 0.00083
Os6 0.00001 0.00002 0.00009
Os7 -0.00006 -0.00010 -0.00059
Os8 0.00010 0.00018 0.00014
Os9 -0.00003 -0.00006 0.00333
Os10 -0.00003 -0.00006 0.00011

Pd3 moved by -0.00033 -0.00058 -0.01499; energy -155852.257937
Pd1 -0.00020 -0.00036 -0.06866
Pd2 -0.00024 -0.00044 -0.07231
Pd3 0.00049 0.00088 0.14597
Pd4 -0.00001 -0.00002 -0.00113
Pd5 0.00006 0.00010 -0.00001
Pd6 -0.00005 -0.00008 0.00014
Os1 0.00001 0.00002 -0.00029
Os2 0.00011 0.00019 0.00015
Os3 -0.00009 -0.00015 0.00013
Os4 0.00001 0.00002 0.00009
Os5 -0.00010 -0.00017 -0.00067
Os6 -0.00002 -0.00004 0.00005
Os7 -0.00001 -0.00001 0.00043
Os8 0.00011 0.00018 -0.00035
Os9 -0.00005 -0.00009 -0.00336
Os10 -0.00001 -0.00002 -0.00019

Pd4 moved by 0.01299 0.00750 0.00000; energy -155852.258819
Pd1 0.00996 0.00590 -0.00022
Pd2 0.00004 0.00004 -0.00005
Pd3 0.00013 0.00006 -0.00011
Pd4 -0.02023 -0.01222 -0.00066
Pd5 0.01001 0.00638 0.00108
Pd6 0.00032 0.00001 -0.00014
Os1 0.00011 0.00007 -0.00007
Os2 0.00023 0.00024 -0.00006
Os3 -0.00029 -0.00027 0.00020
Os4 -0.00001 0.00000 -0.00002
Os5 -0.00020 -0.00019 0.00008
Os6 -0.00012 -0.00007 0.00009
Os7 0.00003 -0.00001 -0.00002
Os8 0.00016 0.00020 -0.00017
Os9 0.00006 -0.00002 0.00011
Os10 -0.00020 -0.00011 -0.00003

Pd4 moved by -0.01299 -0.00750 0.00000; energy -155852.258775
Pd1 -0.00979 -0.00623 -0.00046
Pd2 -0.00007 -0.00008 -0.00007
Pd3 -0.00001 0.00019 -0.00012
Pd4 0.02025 0.01218 0.00053
Pd5 -0.01016 -0.00596 0.00009
Pd6 -0.00040 -0.00016 0.00001
Os1 -0.00009 -0.00005 -0.00003
Os2 0.00000 0.00018 -0.00005
Os3 0.00009 -0.00008 0.00005
Os4 0.00005 0.00006 0.00013
Os5 0.00006 -0.00005 0.00010
Os6 0.00011 0.00005 0.00005
Os7 -0.00010 -0.00010 -0.00014
Os8 0.00006 0.00016 -0.00005
Os9 -0.00014 -0.00014 0.00003
Os10 0.00015 0.00003 -0.00006

Pd4 moved by 0.00033 0.00058 0.01499; energy -155852.257839
Pd1 0.00030 0.00053 0.07397
Pd2 -0.00002 -0.00004 -0.00020
Pd3 0.00013 0.00023 0.00093
Pd4 -0.00088 -0.00156 -0.15334
Pd5 0.00052 0.00091 0.07611
Pd6 0.00000 0.00001 0.00270
Os1 0.00001 0.00002 0.00020
Os2 0.00012 0.00020 0.00097
Os3 -0.00011 -0.00019 0.00022
Os4 0.00002 0.00003 -0.00047
Os5 -0.00008 -0.00013 -0.00020
Os6 -0.00001 -0.00003 0.00008
Os7 -0.00002 -0.00004 -0.00011
Os8 0.00011 0.00019 -0.00011
Os9 -0.00005 -0.00009 0.00058
Os10 -0.00002 -0.00004 -0.00135

Pd4 moved by -0.00033 -0.00058 -0.01499; energy -155852.257788
Pd1 -0.00034 -0.00060 -0.07802
Pd2 -0.00001 -0.00001 0.00010
Pd3 0.00000 0.00001 -0.00109
Pd4 0.00085 0.00151 0.15314
Pd5 -0.00042 -0.00074 -0.07156
Pd6 -0.00008 -0.00015 -0.00284
Os1 0.00000 0.00001 -0.00030
Os2 0.00012 0.00020 -0.00108
Os3 -0.00009 -0.00016 0.00005
Os4 0.00002 0.00004 0.00056
Os5 -0.00006 -0.00010 0.00039
Os6 0.00000 0.00000 0.00009
Os7 -0.00004 -0.00008 -0.00007
Os8 0.00010 0.00017 -0.00013
Os9 -0.00004 -0.00006 -0.00045
Os10 -0.00002 -0.00004 0.00120

Pd5 moved by 0.01299 0.00750 0.00000; energy -155852.258808
Pd1 -0.00131 -0.00082 0.00013
Pd2 -0.00007 -0.00001 -0.00008
Pd3 0.00010 0.00012 -0.00017
Pd4 0.01018 0.00598 -0.00005
Pd5 -0.01567 -0.00912 -0.00027
Pd6 0.00643 0.00371 0.00037
Os1 -0.00010 -0.00010 -0.00004
Os2 -0.00004 0.00012 -0.00007
Os3 0.00015 -0.00007 0.00006
Os4 -0.00008 0.00001 0.00013
Os5 -0.00005 -0.00014 0.00009
Os6 0.00004 0.00005 0.00004
Os7 0.00005 -0.00005 -0.00013
Os8 0.00012 0.00025 -0.00005
Os9 -0.00007 -0.00012 0.00008
Os10 0.00034 0.00017 -0.00003

Pd5 moved by -0.01299 -0.00750 0.00000; energy -155852.258864
Pd1 0.00130 0.00082 0.00001
Pd2 0.00004 -0.00003 -0.00003
Pd3 0.00004 0.00010 -0.00007
Pd4 -0.00999 -0.00637 -0.00076
Pd5 0.01533 0.00991 0.00075
Pd6 -0.00633 -0.00420 -0.00002
Os1 0.00011 0.00013 -0.00006
Os2 0.00029 0.00027 -0.00001
Os3 -0.00035 -0.00027 0.00020
Os4 0.00012 0.00005 -0.00002
Os5 -0.00010 -0.00010 0.00011
Os6 -0.00005 -0.00007 0.00011
Os7 -0.00012 -0.00007 -0.00004
Os8 0.00010 0.00011 -0.00018
Os9 -0.00001 -0.00004 0.00006
Os10 -0.00039 -0.00024 -0.00007

Pd5 moved by 0.00033 0.00058 0.01499; energy -155852.257954
Pd1 -0.00007 -0.00012 -0.00013
Pd2 0.00001 0.00002 0.00006
Pd3 0.00005 0.00008 0.00007
Pd4 0.00052 0.00091 0.07163
Pd5 -0.00066 -0.00118 -0.14533
Pd6 0.00016 0.00029 0.06890
Os1 0.00002 0.00003 -0.00007
Os2 0.00009 0.00016 0.00017
Os3 -0.00009 -0.00016 0.00033
Os4 0.00005 0.00008 -0.00030
Os5 -0.00008 -0.00014 0.00016
Os6 0.00000 0.00000 0.00026
Os7 -0.00005 -0.00009 -0.00017
Os8 0.00011 0.00018 -0.00012
Os9 -0.00003 -0.00005 -0.00013
Os10 -0.00001 -0.00002 0.00465

Pd5 moved by -0.00033 -0.00058 -0.01499; energy -155852.257803
Pd1 0.00006 0.00010 0.00037
Pd2 -0.00004 -0.00007 -0.00017
Pd3 0.00009 0.00016 -0.00027
Pd4 -0.00059 -0.00103 -0.07601
Pd5 0.00073 0.00131 0.14556
Pd6 -0.00021 -0.00038 -0.06494
Os1 0.00000 0.00000 -0.00001
Os2 0.00014 0.00024 -0.00027
Os3 -0.00011 -0.00019 -0.00007
Os4 -0.00001 -0.00001 0.00039
Os5 -0.00005 -0.00009 0.00004
Os6 -0.00001 -0.00002 -0.00013
Os7 -0.00001 -0.00002 0.00000
Os8 0.00010 0.00018 -0.00011
Os9 -0.00006 -0.00011 0.00025
Os10 -0.00003 -0.00006 -0.00463

Pd6 moved by 0.01299 0.00750 0.00000; energy -155852.258765
Pd1 0.00011 0.00015 0.00008
Pd2 0.00010 0.00000 -0.00005
Pd3 -0.00033 -0.00017 -0.00009
Pd4 0.00036 0.00005 -0.00003
Pd5 0.00633 0.00414 -0.00007
Pd6 -0.02363 -0.01425 -0.00047
Os1 -0.00003 0.00005 0.00000
Os2 0.00679 0.00406 -0.00013
Os3 -0.00037 -0.00033 0.00012
Os4 0.00022 0.00015 0.00006
Os5 -0.00028 -0.00026 0.00017
Os6 -0.00008 -0.00006 0.00007
Os7 -0.00021 -0.00016 -0.00012
Os8 0.00032 0.00027 -0.00016
Os9 0.00009 0.00008 0.00006
Os10 0.01061 0.00628 0.00055

Pd6 moved by -0.01299 -0.00750 0.00000; energy -155852.258770
Pd1 -0.00012 -0.00016 0.00011
Pd2 -0.00013 -0.00004 -0.00007
Pd3 0.00046 0.00039 -0.00014
Pd4 -0.00037 -0.00011 -0.00017
Pd5 -0.00643 -0.00377 -0.00013
Pd6 0.02391 0.01345 -0.00033
Os1 0.00004 -0.00001 -0.00011
Os2 -0.00656 -0.00363 -0.00004
Os3 0.00017 -0.00003 0.00009
Os4 -0.00017 -0.00009 0.00010
Os5 0.00013 0.00003 0.00001
Os6 0.00007 0.00004 0.00007
Os7 0.00014 0.00004 -0.00003
Os8 -0.00010 0.00010 -0.00008
Os9 -0.00018 -0.00024 0.00009
Os10 -0.01088 -0.00597 0.00064

Pd6 moved by 0.00033 0.00058 0.01499; energy -155852.257645
Pd1 0.00000 0.00000 -0.00042
Pd2 0.00000 0.00000 -0.00009
Pd3 0.00004 0.00007 -0.00032
Pd4 -0.00005 -0.00008 0.00270
Pd5 0.00029 0.00052 0.06506
Pd6 -0.00070 -0.00125 -0.17556
Os1 0.00001 0.00002 -0.00006
Os2 0.00030 0.00052 0.02452
Os3 -0.00011 -0.00020 0.00331
Os4 -0.00001 -0.00002 -0.00290
Os5 -0.00005 -0.00008 0.00003
Os6 -0.00001 -0.00002 0.00054
Os7 0.00003 0.00005 -0.00029
Os8 0.00008 0.00014 0.00006
Os9 -0.00007 -0.00013 0.00022
Os10 0.00025 0.00045 0.08321

Pd6 moved by -0.00033 -0.00058 -0.01499; energy -155852.257678
Pd1 -0.00001 -0.00002 0.00062
Pd2 -0.00003 -0.00005 -0.00002
Pd3 0.00010 0.00017 0.00011
Pd4 0.00003 0.00005 -0.00285
Pd5 -0.00026 -0.00047 -0.06876
Pd6 0.00059 0.00106 0.17313
Os1 0.00001 0.00001 0.00004
Os2 -0.00006 -0.00010 -0.02385
Os3 -0.00009 -0.00015 -0.00305
Os4 0.00005 0.00009 0.00293
Os5 -0.00009 -0.00016 0.00017
Os6 0.00000 -0.00001 -0.00042
Os7 -0.00010 -0.00017 0.00010
Os8 0.00013 0.00023 -0.00028
Os9 -0.00002 -0.00003 -0.00010
Os10 -0.00025 -0.00045 -0.07777

Os1 moved by 0.01299 0.00750 0.00000; energy -155852.257821
Pd1 -0.00005 -0.00003 0.00007
Pd2 -0.00033 -0.00018 -0.00006
Pd3 0.00012 0.00016 -0.00012
Pd4 0.00009 0.00004 -0.00007
Pd5 -0.00008 -0.00006 0.00017
Pd6 -0.00008 -0.00005 -0.00005
Os1 -0.13272 -0.07630 -0.00013
Os2 -0.00278 -0.00155 0.00016
Os3 -0.00171 -0.00102 0.00027
Os4 0.06644 0.03830 -0.00191
Os5 0.00061 0.00021 0.00029
Os6 0.06871 0.03929 0.00233
Os7 -0.00057 -0.00024 -0.00042
Os8 -0.00042 -0.00006 -0.00029
Os9 -0.00038 -0.00030 -0.00002
Os10 0.00313 0.00181 -0.00023

Os1 moved by -0.01299 -0.00750 0.00000; energy -155852.257829
Pd1 0.00004 0.00002 0.00011
Pd2 0.00031 0.00014 -0.00002
Pd3 0.00001 0.00008 -0.00011
Pd4 -0.00011 -0.00008 -0.00007
Pd5 0.00013 0.00016 0.00014
Pd6 -0.00001 -0.00010 -0.00005
Os1 0.13274 0.07625 -0.00028
Os2 0.00301 0.00195 -0.00028
Os3 0.00134 0.00099 0.00026
Os4 -0.06626 -0.03845 -0.00131
Os5 -0.00076 -0.00044 0.00029
Os6 -0.06847 -0.03972 0.00189
Os7 0.00028 0.00050 -0.00040
Os8 0.00062 0.00044 -0.00004
Os9 0.00030 0.00015 -0.00011
Os10 -0.00317 -0.00187 -0.00001

Os1 moved by 0.00033 0.00058 0.01499; energy -155852.256800
Pd1 -0.00002 -0.00003 0.00005
Pd2 -0.00002 -0.00003 0.00060
Pd3 0.00008 0.00013 0.00012
Pd4 -0.00002 -0.00003 0.00018
Pd5 0.00003 0.00005 0.00013
Pd6 -0.00001 -0.00002 -0.00010
Os1 -0.00333 -0.00584 -0.29929
Os2 0.00002 0.00004 0.02159
Os3 -0.00012 -0.00021 0.01419
Os4 0.00147 0.00257 0.11597
Os5 -0.00010 -0.00017 -0.00660
Os6 0.00195 0.00341 0.12725
Os7 0.00001 0.00002 0.01422
Os8 0.00002 0.00003 0.02223
Os9 -0.00005 -0.00008 -0.00178
Os10 0.00010 0.00016 -0.00877

Os1 moved by -0.00033 -0.00058 -0.01499; energy -155852.256658
Pd1 0.00000 0.00001 0.00013
Pd2 0.00000 -0.00001 -0.00070
Pd3 0.00006 0.00010 -0.00037
Pd4 0.00000 -0.00001 -0.00032
Pd5 0.00003 0.00005 0.00018
Pd6 -0.00008 -0.00013 0.00001
Os1 0.00333 0.00584 0.29905
Os2 0.00022 0.00038 -0.02180
Os3 -0.00008 -0.00014 -0.01397
Os4 -0.00155 -0.00272 -0.12755
Os5 -0.00005 -0.00008 0.00676
Os6 -0.00181 -0.00316 -0.11506
Os7 -0.00010 -0.00018 -0.01463
Os8 0.00021 0.00035 -0.02235
Os9 -0.00003 -0.00006 0.00196
Os10 -0.00014 -0.00025 0.00864

Os2 moved by 0.01299 0.00750 0.00000; energy -155852.257735
Pd1 -0.00006 -0.00001 0.00012
Pd2 0.00013 0.00006 -0.00002
Pd3 -0.00005 0.00002 -0.00010
Pd4 0.00011 0.00001 -0.00006
Pd5 -0.00014 -0.00002 0.00010
Pd6 0.00663 0.00378 0.00008
Os1 -0.00288 -0.00174 -0.00015
Os2 -0.14357 -0.08276 -0.00042
Os3 0.07008 0.04074 0.00256
Os4 0.00254 0.00124 -0.00049
Os5 -0.00103 -0.00069 0.00021
Os6 0.00044 0.00016 0.00043
Os7 -0.00236 -0.00139 -0.00027
Os8 0.00132 0.00089 -0.00020
Os9 0.00123 0.00070 -0.00003
Os10 0.06761 0.03899 -0.00177

Os2 moved by -0.01299 -0.00750 0.00000; energy -155852.257733
Pd1 0.00005 0.00000 0.00005
Pd2 -0.00016 -0.00010 -0.00007
Pd3 0.00019 0.00022 -0.00014
Pd4 -0.00012 -0.00005 -0.00005
Pd5 0.00019 0.00013 0.00018
Pd6 -0.00672 -0.00391 0.00007
Os1 0.00290 0.00176 -0.00006
Os2 0.14389 0.08302 -0.00008
Os3 -0.07051 -0.04071 0.00270
Os4 -0.00233 -0.00145 -0.00073
Os5 0.00089 0.00046 0.00018
Os6 -0.00044 -0.00020 0.00045
Os7 0.00230 0.00124 -0.00038
Os8 -0.00112 -0.00051 -0.00004
Os9 -0.00131 -0.00087 0.00000
Os10 -0.06768 -0.03902 -0.00208

Os2 moved by 0.00033 0.00058 0.01499; energy -155852.256349
Pd1 0.00002 0.00004 -0.00030
Pd2 0.00001 0.00002 -0.00002
Pd3 0.00005 0.00009 -0.00034
Pd4 -0.00001 -0.00002 0.00097
Pd5 0.00001 0.00001 0.00039
Pd6 0.00010 0.00018 0.02405
Os1 0.00006 0.00011 0.02170
Os2 -0.00365 -0.00640 -0.34739
Os3 0.00162 0.00283 0.12989
Os4 0.00008 0.00014 0.01447
Os5 -0.00015 -0.00026 0.00039
Os6 0.00001 0.00002 -0.00693
Os7 -0.00006 -0.00011 -0.00361
Os8 0.00015 0.00027 0.00280
Os9 0.00000 0.00000 -0.00080
Os10 0.00176 0.00308 0.16471

Os2 moved by -0.00033 -0.00058 -0.01499; energy -155852.256348
Pd1 -0.00003 -0.00005 0.00046
Pd2 -0.00004 -0.00006 -0.00010
Pd3 0.00008 0.00014 0.00009
Pd4 -0.00001 -0.00002 -0.00107
Pd5 0.00005 0.00009 -0.00006
Pd6 -0.00019 -0.00033 -0.02432
Os1 -0.00004 -0.00007 -0.02165
Os2 0.00386 0.00677 0.35023
Os3 -0.00167 -0.00292 -0.11742
Os4 -0.00005 -0.00009 -0.01516
Os5 0.00003 0.00005 -0.00027
Os6 -0.00004 -0.00007 0.00726
Os7 0.00001 0.00002 0.00333
Os8 0.00005 0.00009 -0.00301
Os9 -0.00011 -0.00018 0.00104
Os10 -0.00192 -0.00337 -0.17937

Os3 moved by 0.01299 0.00750 0.00000; energy -155852.257887
Pd1 -0.00001 0.00003 0.00008
Pd2 0.00002 -0.00001 -0.00010
Pd3 0.00019 0.00018 -0.00015
Pd4 -0.00020 -0.00011 -0.00008
Pd5 0.00028 0.00015 0.00015
Pd6 -0.00031 -0.00022 -0.00009
Os1 -0.00159 -0.00086 -0.00020
Os2 0.07052 0.04076 -0.00216
Os3 -0.12595 -0.07286 0.00053
Os4 0.05834 0.03355 0.00167
Os5 0.00109 0.00055 0.00008
Os6 -0.00049 -0.00026 0.00001
Os7 0.00281 0.00157 0.00000
Os8 -0.00106 -0.00046 -0.00013
Os9 -0.00120 -0.00071 0.00015
Os10 -0.00244 -0.00129 0.00020

Os3 moved by -0.01299 -0.00750 0.00000; energy -155852.257874
Pd1 0.00000 -0.00004 0.00010
Pd2 -0.00004 -0.00003 -0.00002
Pd3 -0.00005 0.00005 -0.00009
Pd4 0.00018 0.00007 -0.00007
Pd5 -0.00022 -0.00005 0.00014
Pd6 0.00023 0.00007 -0.00007
Os1 0.00146 0.00115 -0.00027
Os2 -0.07009 -0.04069 -0.00163
Os3 0.12576 0.07243 0.00043
Os4 -0.05816 -0.03369 0.00139
Os5 -0.00122 -0.00080 0.00012
Os6 0.00048 0.00022 0.00037
Os7 -0.00287 -0.00171 -0.00017
Os8 0.00126 0.00087 -0.00019
Os9 0.00111 0.00056 -0.00001
Os10 0.00218 0.00159 -0.00003

Os3 moved by 0.00033 0.00058 0.01499; energy -155852.256704
Pd1 0.00000 0.00000 -0.00002
Pd2 -0.00006 -0.00011 0.00010
Pd3 0.00008 0.00014 -0.00014
Pd4 0.00003 0.00005 0.00002
Pd5 -0.00001 -0.00001 0.00036
Pd6 -0.00004 -0.00007 0.00312
Os1 -0.00003 -0.00006 0.01398
Os2 0.00179 0.00312 0.11743
Os3 -0.00326 -0.00571 -0.28044
Os4 0.00170 0.00297 0.11109
Os5 -0.00005 -0.00009 0.00282
Os6 -0.00009 -0.00016 0.02276
Os7 -0.00002 -0.00004 -0.00776
Os8 0.00007 0.00012 -0.00327
Os9 -0.00003 -0.00005 -0.00106
Os10 -0.00006 -0.00010 0.02098

Os3 moved by -0.00033 -0.00058 -0.01499; energy -155852.257003
Pd1 -0.00001 -0.00001 0.00019
Pd2 0.00004 0.00006 -0.00022
Pd3 0.00005 0.00009 -0.00012
Pd4 -0.00005 -0.00009 -0.00014
Pd5 0.00007 0.00011 -0.00005
Pd6 -0.00004 -0.00008 -0.00322
Os1 0.00005 0.00008 -0.01418
Os2 -0.00172 -0.00301 -0.12987
Os3 0.00309 0.00541 0.28305
Os4 -0.00153 -0.00267 -0.10106
Os5 -0.00008 -0.00014 -0.00257
Os6 0.00007 0.00012 -0.02220
Os7 -0.00003 -0.00006 0.00750
Os8 0.00014 0.00024 0.00291
Os9 -0.00007 -0.00012 0.00122
Os10 0.00003 0.00005 -0.02123

Os4 moved by 0.01299 0.00750 0.00000; energy -155852.257919
Pd1 0.00007 0.00003 0.00010
Pd2 0.00013 0.00002 0.00004
Pd3 -0.00003 0.00007 -0.00009
Pd4 -0.00005 -0.00005 -0.00008
Pd5 -0.00007 0.00003 0.00021
Pd6 0.00015 0.00005 -0.00018
Os1 0.06634 0.03843 0.00117
Os2 0.00265 0.00140 -0.00004
Os3 0.05811 0.03349 -0.00121
Os4 -0.12174 -0.06963 -0.00010
Os5 -0.00239 -0.00145 0.00020
Os6 -0.00046 -0.00064 0.00046
Os7 -0.00518 -0.00328 -0.00024
Os8 0.00286 0.00179 -0.00014
Os9 0.00256 0.00149 -0.00014
Os10 -0.00296 -0.00175 0.00004

Os4 moved by -0.01299 -0.00750 0.00000; energy -155852.257932
Pd1 -0.00007 -0.00004 0.00008
Pd2 -0.00015 -0.00007 -0.00008
Pd3 0.00016 0.00016 -0.00014
Pd4 0.00002 0.00001 -0.00007
Pd5 0.00013 0.00006 0.00011
Pd6 -0.00024 -0.00019 -0.00005
Os1 -0.06637 -0.03832 0.00180
Os2 -0.00224 -0.00130 -0.00006
Os3 -0.05839 -0.03374 -0.00166
Os4 0.12150 0.07020 0.00002
Os5 0.00225 0.00118 0.00015
Os6 0.00065 0.00024 0.00019
Os7 0.00515 0.00318 -0.00049
Os8 -0.00266 -0.00140 0.00011
Os9 -0.00267 -0.00162 0.00002
Os10 0.00293 0.00166 0.00006

Os4 moved by 0.00033 0.00058 0.01499; energy -155852.256835
Pd1 -0.00002 -0.00003 0.00018
Pd2 0.00001 0.00002 -0.00037
Pd3 0.00007 0.00011 -0.00015
Pd4 -0.00005 -0.00009 -0.00058
Pd5 0.00007 0.00012 -0.00018
Pd6 -0.00005 -0.00008 -0.00298
Os1 0.00160 0.00279 0.12760
Os2 0.00025 0.00043 0.01498
Os3 0.00140 0.00245 0.10108
Os4 -0.00310 -0.00545 -0.28890
Os5 -0.00007 -0.00012 -0.00345
Os6 -0.00005 -0.00009 0.01435
Os7 -0.00009 -0.00016 0.02376
Os8 0.00022 0.00037 -0.00782
Os9 -0.00002 -0.00004 0.00384
Os10 -0.00014 -0.00024 0.01864

Os4 moved by -0.00033 -0.00058 -0.01499; energy -155852.256772
Pd1 0.00001 0.00001 0.00001
Pd2 -0.00004 -0.00006 0.00027
Pd3 0.00007 0.00012 -0.00008
Pd4 0.00003 0.00006 0.00044
Pd5 -0.00001 -0.00002 0.00051
Pd6 -0.00004 -0.00006 0.00285
Os1 -0.00144 -0.00252 -0.11590
Os2 -0.00001 -0.00003 -0.01462
Os3 -0.00173 -0.00302 -0.11108
Os4 0.00314 0.00550 0.28740
Os5 -0.00007 -0.00012 0.00355
Os6 0.00003 0.00005 -0.01418
Os7 0.00002 0.00003 -0.02391
Os8 0.00000 0.00000 0.00763
Os9 -0.00006 -0.00011 -0.00366
Os10 0.00011 0.00018 -0.01924

Os5 moved by 0.01299 0.00750 0.00000; energy -155852.257752
Pd1 -0.00001 0.00002 0.00008
Pd2 0.00498 0.00276 -0.00019
Pd3 0.00118 0.00083 -0.00012
Pd4 -0.00014 -0.00009 -0.00008
Pd5 0.00005 0.00003 0.00013
Pd6 -0.00025 -0.00021 -0.00003
Os1 0.00069 0.00035 -0.00047
Os2 -0.00083 -0.00038 -0.00027
Os3 0.00106 0.00049 0.00010
Os4 -0.00230 -0.00126 0.00040
Os5 -0.14227 -0.08206 0.00017
Os6 -0.00297 -0.00181 0.00011
Os7 0.00204 0.00126 0.00070
Os8 0.07011 0.04049 -0.00262
Os9 0.06723 0.03871 0.00203
Os10 0.00143 0.00088 0.00008

Os5 moved by -0.01299 -0.00750 0.00000; energy -155852.257742
Pd1 -0.00001 -0.00002 0.00008
Pd2 -0.00498 -0.00285 -0.00021
Pd3 -0.00106 -0.00058 -0.00011
Pd4 0.00012 0.00005 -0.00006
Pd5 0.00000 0.00007 0.00018
Pd6 0.00016 0.00007 -0.00014
Os1 -0.00068 -0.00031 -0.00032
Os2 0.00108 0.00077 -0.00005
Os3 -0.00125 -0.00085 0.00016
Os4 0.00234 0.00136 0.00019
Os5 0.14204 0.08197 0.00040
Os6 0.00295 0.00179 0.00018
Os7 -0.00229 -0.00108 0.00045
Os8 -0.06966 -0.04051 -0.00255
Os9 -0.06728 -0.03892 0.00182
Os10 -0.00149 -0.00095 -0.00001

Os5 moved by 0.00033 0.00058 0.01499; energy -155852.256387
Pd1 0.00002 0.00003 0.00103
Pd2 0.00006 0.00010 0.02363
Pd3 0.00007 0.00013 0.00061
Pd4 -0.00002 -0.00003 -0.00036
Pd5 0.00002 0.00004 0.00020
Pd6 0.00000 0.00000 -0.00012
Os1 0.00003 0.00005 -0.00676
Os2 0.00010 0.00017 0.00032
Os3 -0.00008 -0.00013 0.00279
Os4 -0.00003 -0.00005 -0.00340
Os5 -0.00374 -0.00656 -0.34651
Os6 0.00006 0.00011 0.02152
Os7 0.00005 0.00009 0.01522
Os8 0.00166 0.00290 0.11755
Os9 0.00182 0.00319 0.17544
Os10 -0.00001 -0.00002 -0.00116

Os5 moved by -0.00033 -0.00058 -0.01499; energy -155852.256347
Pd1 -0.00003 -0.00005 -0.00091
Pd2 -0.00008 -0.00014 -0.02356
Pd3 0.00006 0.00011 -0.00089
Pd4 0.00000 -0.00001 0.00023
Pd5 0.00003 0.00006 0.00008
Pd6 -0.00008 -0.00015 0.00002
Os1 0.00000 0.00000 0.00660
Os2 0.00013 0.00022 -0.00032
Os3 -0.00012 -0.00020 -0.00260
Os4 0.00005 0.00010 0.00359
Os5 0.00362 0.00635 0.34417
Os6 -0.00008 -0.00015 -0.02163
Os7 -0.00011 -0.00019 -0.01459
Os8 -0.00159 -0.00278 -0.13005
Os9 -0.00179 -0.00314 -0.16110
Os10 -0.00002 -0.00003 0.00096

Os6 moved by 0.01299 0.00750 0.00000; energy -155852.257839
Pd1 0.00003 0.00002 0.00006
Pd2 0.00011 0.00002 -0.00005
Pd3 0.00000 0.00002 -0.00008
Pd4 -0.00012 -0.00008 -0.00009
Pd5 0.00007 0.00012 0.00017
Pd6 -0.00012 -0.00013 -0.00009
Os1 0.06847 0.03972 -0.00184
Os2 0.00057 0.00037 -0.00022
Os3 -0.00058 -0.00041 0.00006
Os4 -0.00043 -0.00060 0.00033
Os5 -0.00303 -0.00192 0.00036
Os6 -0.13185 -0.07568 0.00034
Os7 0.06531 0.03783 0.00127
Os8 -0.00120 -0.00087 -0.00027
Os9 0.00310 0.00180 -0.00003
Os10 -0.00032 -0.00021 0.00009

Os6 moved by -0.01299 -0.00750 0.00000; energy -155852.257830
Pd1 -0.00004 -0.00003 0.00012
Pd2 -0.00013 -0.00006 -0.00012
Pd3 0.00014 0.00021 -0.00015
Pd4 0.00010 0.00004 -0.00007
Pd5 -0.00002 -0.00001 0.00016
Pd6 0.00003 -0.00002 -0.00009
Os1 -0.06871 -0.03930 -0.00231
Os2 -0.00032 0.00002 -0.00028
Os3 0.00038 0.00006 0.00030
Os4 0.00069 0.00028 0.00041
Os5 0.00290 0.00168 -0.00016
Os6 0.13184 0.07573 0.00015
Os7 -0.06552 -0.03772 0.00186
Os8 0.00158 0.00094 -0.00022
Os9 -0.00319 -0.00196 0.00031
Os10 0.00027 0.00014 0.00007

Os6 moved by 0.00033 0.00058 0.01499; energy -155852.256659
Pd1 0.00000 0.00001 0.00034
Pd2 0.00000 0.00001 -0.00007
Pd3 0.00006 0.00011 -0.00011
Pd4 0.00000 0.00000 -0.00008
Pd5 0.00001 0.00002 0.00035
Pd6 -0.00004 -0.00008 0.00040
Os1 0.00180 0.00315 0.11509
Os2 0.00012 0.00021 -0.00712
Os3 -0.00022 -0.00037 0.02254
Os4 0.00009 0.00016 0.01442
Os5 -0.00017 -0.00029 0.02173
Os6 -0.00329 -0.00577 -0.29686
Os7 0.00152 0.00265 0.12533
Os8 0.00009 0.00016 0.01433
Os9 0.00008 0.00013 -0.00874
Os10 -0.00006 -0.00010 -0.00156

Os6 moved by -0.00033 -0.00058 -0.01499; energy -155852.256836
Pd1 -0.00001 -0.00003 -0.00017
Pd2 -0.00003 -0.00005 -0.00008
Pd3 0.00007 0.00013 -0.00015
Pd4 -0.00002 -0.00004 -0.00006
Pd5 0.00005 0.00009 -0.00004
Pd6 -0.00004 -0.00007 -0.00056
Os1 -0.00195 -0.00340 -0.12722
Os2 0.00012 0.00021 0.00706
Os3 0.00001 0.00001 -0.02242
Os4 -0.00003 -0.00005 -0.01409
Os5 0.00003 0.00004 -0.02146
Os6 0.00329 0.00577 0.29724
Os7 -0.00146 -0.00255 -0.11391
Os8 0.00013 0.00022 -0.01454
Os9 -0.00016 -0.00028 0.00895
Os10 0.00000 0.00001 0.00143

Os7 moved by 0.01299 0.00750 0.00000; energy -155852.257943
Pd1 -0.00006 -0.00005 0.00010
Pd2 -0.00002 0.00003 -0.00003
Pd3 0.00009 0.00011 -0.00017
Pd4 0.00005 0.00003 -0.00006
Pd5 0.00011 0.00006 0.00013
Pd6 -0.00023 -0.00017 0.00001
Os1 -0.00051 -0.00017 -0.00015
Os2 -0.00222 -0.00110 -0.00010
Os3 0.00274 0.00146 -0.00009
Os4 -0.00517 -0.00320 0.00047
Os5 0.00201 0.00122 0.00012
Os6 0.06544 0.03772 -0.00175
Os7 -0.12103 -0.06984 -0.00009
Os8 0.05893 0.03404 0.00169
Os9 -0.00285 -0.00168 -0.00002
Os10 0.00270 0.00155 -0.00005

Os7 moved by -0.01299 -0.00750 0.00000; energy -155852.257926
Pd1 0.00005 0.00003 0.00008
Pd2 -0.00001 -0.00006 0.00000
Pd3 0.00005 0.00011 -0.00007
Pd4 -0.00008 -0.00006 -0.00009
Pd5 -0.00005 0.00004 0.00020
Pd6 0.00013 0.00003 -0.00023
Os1 0.00033 0.00056 -0.00040
Os2 0.00245 0.00153 -0.00017
Os3 -0.00293 -0.00182 0.00014
Os4 0.00517 0.00326 0.00018
Os5 -0.00233 -0.00113 0.00003
Os6 -0.06540 -0.03783 -0.00113
Os7 0.12124 0.06924 0.00007
Os8 -0.05865 -0.03377 0.00123
Os9 0.00275 0.00153 -0.00003
Os10 -0.00272 -0.00166 0.00020

Os7 moved by 0.00033 0.00058 0.01499; energy -155852.256767
Pd1 0.00002 0.00003 -0.00025
Pd2 -0.00002 -0.00004 -0.00332
Pd3 0.00005 0.00008 -0.00065
Pd4 0.00003 0.00004 -0.00010
Pd5 0.00000 0.00000 0.00008
Pd6 -0.00007 -0.00012 -0.00027
Os1 -0.00001 -0.00001 0.01439
Os2 0.00009 0.00016 -0.00349
Os3 0.00002 0.00004 -0.00753
Os4 -0.00005 -0.00007 0.02387
Os5 0.00006 0.00010 0.01472
Os6 0.00142 0.00248 0.11384
Os7 -0.00315 -0.00553 -0.28698
Os8 0.00176 0.00308 0.11214
Os9 -0.00018 -0.00030 0.01998
Os10 0.00003 0.00006 0.00356

Os7 moved by -0.00033 -0.00058 -0.01499; energy -155852.256849
Pd1 -0.00003 -0.00005 0.00042
Pd2 0.00000 0.00000 0.00319
Pd3 0.00008 0.00015 0.00038
Pd4 -0.00005 -0.00008 -0.00005
Pd5 0.00006 0.00010 0.00024
Pd6 -0.00001 -0.00002 0.00011
Os1 0.00003 0.00005 -0.01448
Os2 0.00014 0.00025 0.00345
Os3 -0.00022 -0.00039 0.00774
Os4 0.00009 0.00015 -0.02381
Os5 -0.00019 -0.00034 -0.01507
Os6 -0.00157 -0.00275 -0.12538
Os7 0.00309 0.00542 0.28815
Os8 -0.00142 -0.00248 -0.10194
Os9 0.00008 0.00013 -0.01928
Os10 -0.00008 -0.00014 -0.00370

Os8 moved by 0.01299 0.00750 0.00000; energy -155852.257856
Pd1 0.00000 -0.00003 0.00010
Pd2 -0.00012 -0.00005 -0.00004
Pd3 -0.00001 0.00009 -0.00011
Pd4 0.00004 0.00000 -0.00007
Pd5 0.00004 0.00012 0.00015
Pd6 0.00016 0.00001 -0.00013
Os1 -0.00051 -0.00024 -0.00028
Os2 0.00134 0.00091 -0.00003
Os3 -0.00125 -0.00086 0.00015
Os4 0.00278 0.00164 0.00011
Os5 0.06972 0.04056 0.00163
Os6 -0.00133 -0.00105 0.00031
Os7 0.05868 0.03396 -0.00142
Os8 -0.12620 -0.07270 -0.00041
Os9 -0.00204 -0.00163 0.00002
Os10 -0.00130 -0.00073 0.00001

Os8 moved by -0.01299 -0.00750 0.00000; energy -155852.257897
Pd1 -0.00001 0.00002 0.00008
Pd2 0.00009 0.00002 -0.00005
Pd3 0.00014 0.00015 -0.00011
Pd4 -0.00006 -0.00004 -0.00008
Pd5 0.00002 -0.00002 0.00016
Pd6 -0.00025 -0.00016 -0.00002
Os1 0.00054 0.00027 0.00000
Os2 -0.00111 -0.00049 -0.00009
Os3 0.00107 0.00047 0.00018
Os4 -0.00275 -0.00155 -0.00002
Os5 -0.07006 -0.04045 0.00219
Os6 0.00145 0.00076 0.00024
Os7 -0.05890 -0.03385 -0.00173
Os8 0.12641 0.07314 -0.00047
Os9 0.00217 0.00108 -0.00017
Os10 0.00126 0.00065 -0.00010

Os8 moved by 0.00033 0.00058 0.01499; energy -155852.256964
Pd1 -0.00004 -0.00006 0.00009
Pd2 0.00000 0.00001 0.00365
Pd3 0.00009 0.00016 0.00011
Pd4 -0.00005 -0.00008 -0.00005
Pd5 0.00007 0.00012 0.00015
Pd6 -0.00006 -0.00010 0.00010
Os1 -0.00007 -0.00012 0.02205
Os2 0.00010 0.00017 0.00280
Os3 -0.00011 -0.00019 -0.00289
Os4 0.00001 0.00002 -0.00763
Os5 0.00178 0.00311 0.13001
Os6 -0.00006 -0.00010 0.01456
Os7 0.00153 0.00268 0.10190
Os8 -0.00311 -0.00545 -0.28410
Os9 -0.00011 -0.00018 0.02049
Os10 0.00001 0.00001 -0.00125

Os8 moved by -0.00033 -0.00058 -0.01499; energy -155852.256720
Pd1 0.00003 0.00005 0.00009
Pd2 -0.00003 -0.00005 -0.00379
Pd3 0.00004 0.00007 -0.00038
Pd4 0.00002 0.00004 -0.00008
Pd5 -0.00001 -0.00002 0.00016
Pd6 -0.00002 -0.00004 -0.00024
Os1 0.00010 0.00016 -0.02254
Os2 0.00013 0.00023 -0.00301
Os3 -0.00009 -0.00015 0.00329
Os4 0.00002 0.00003 0.00781
Os5 -0.00175 -0.00305 -0.11759
Os6 0.00005 0.00008 -0.01431
Os7 -0.00173 -0.00302 -0.11217
Os8 0.00329 0.00577 0.28178
Os9 0.00000 -0.00001 -0.02020
Os10 -0.00005 -0.00008 0.00116

Os9 moved by 0.01299 0.00750 0.00000; energy -155852.258285
Pd1 0.00012 0.00008 0.00008
Pd2 0.01399 0.00834 0.00026
Pd3 -0.00050 -0.00026 -0.00005
Pd4 0.00010 0.00004 -0.00009
Pd5 0.00000 0.00001 0.00019
Pd6 0.00009 0.00008 -0.00014
Os1 -0.00034 -0.00021 -0.00023
Os2 0.00140 0.00099 -0.00009
Os3 -0.00126 -0.00081 0.00021
Os4 0.00263 0.00160 0.00010
Os5 0.06740 0.03838 -0.00092
Os6 0.00314 0.00185 0.00016
Os7 -0.00285 -0.00167 0.00017
Os8 -0.00189 -0.00133 -0.00067
Os9 -0.08031 -0.04593 0.00101
Os10 -0.00172 -0.00116 0.00001

Os9 moved by -0.01299 -0.00750 0.00000; energy -155852.258285
Pd1 -0.00014 -0.00008 0.00010
Pd2 -0.01422 -0.00803 0.00029
Pd3 0.00063 0.00052 -0.00014
Pd4 -0.00011 -0.00008 -0.00005
Pd5 0.00005 0.00009 0.00013
Pd6 -0.00018 -0.00023 -0.00003
Os1 0.00035 0.00024 -0.00023
Os2 -0.00115 -0.00058 -0.00016
Os3 0.00106 0.00046 0.00004
Os4 -0.00260 -0.00151 0.00026
Os5 -0.06715 -0.03928 -0.00124
Os6 -0.00314 -0.00189 0.00003
Os7 0.00277 0.00154 0.00036
Os8 0.00231 0.00137 -0.00069
Os9 0.07986 0.04641 0.00130
Os10 0.00167 0.00108 0.00002

Os9 moved by 0.00033 0.00058 0.01499; energy -155852.256744
Pd1 -0.00005 -0.00009 -0.00082
Pd2 0.00043 0.00076 0.08802
Pd3 0.00007 0.00012 0.00329
Pd4 0.00001 0.00002 0.00044
Pd5 0.00003 0.00006 -0.00003
Pd6 -0.00005 -0.00008 0.00011
Os1 0.00003 0.00005 -0.00191
Os2 0.00014 0.00025 -0.00095
Os3 -0.00008 -0.00014 -0.00105
Os4 0.00004 0.00006 0.00387
Os5 0.00162 0.00285 0.16096
Os6 -0.00003 -0.00005 -0.00893
Os7 -0.00010 -0.00017 0.01989
Os8 0.00011 0.00019 0.01997
Os9 -0.00211 -0.00373 -0.28387
Os10 -0.00006 -0.00010 0.00101

Os9 moved by -0.00033 -0.00058 -0.01499; energy -155852.256825
Pd1 0.00004 0.00007 0.00094
Pd2 -0.00040 -0.00070 -0.08317
Pd3 0.00007 0.00011 -0.00340
Pd4 -0.00004 -0.00006 -0.00058
Pd5 0.00002 0.00004 0.00034
Pd6 -0.00003 -0.00006 -0.00021
Os1 -0.00001 -0.00001 0.00183
Os2 0.00009 0.00015 0.00088
Os3 -0.00012 -0.00020 0.00123
Os4 0.00000 -0.00001 -0.00363
Os5 -0.00192 -0.00337 -0.17552
Os6 0.00001 0.00001 0.00875
Os7 0.00004 0.00006 -0.01939
Os8 0.00011 0.00019 -0.02070
Os9 0.00212 0.00374 0.29379
Os10 0.00002 0.00003 -0.00116

Os10 moved by 0.01299 0.00750 0.00000; energy -155852.258324
Pd1 -0.00003 -0.00008 0.00009
Pd2 -0.00016 -0.00007 -0.00007
Pd3 0.00030 0.00031 -0.00015
Pd4 -0.00019 -0.00009 -0.00007
Pd5 0.00039 0.00025 0.00020
Pd6 0.01081 0.00589 -0.00049
Os1 0.00315 0.00186 -0.00001
Os2 0.06759 0.03957 0.00131
Os3 -0.00251 -0.00145 0.00076
Os4 -0.00292 -0.00167 -0.00040
Os5 0.00139 0.00080 0.00010
Os6 -0.00030 -0.00019 0.00023
Os7 0.00268 0.00153 -0.00023
Os8 -0.00117 -0.00050 -0.00002
Os9 -0.00174 -0.00119 0.00002
Os10 -0.07730 -0.04496 -0.00130

Os10 moved by -0.01299 -0.00750 0.00000; energy -155852.258297
Pd1 0.00002 0.00007 0.00009
Pd2 0.00014 0.00003 -0.00002
Pd3 -0.00017 -0.00008 -0.00009
Pd4 0.00017 0.00005 -0.00008
Pd5 -0.00034 -0.00016 0.00019
Pd6 -0.01070 -0.00638 -0.00041
Os1 -0.00315 -0.00181 -0.00014
Os2 -0.06775 -0.03848 0.00090
Os3 0.00211 0.00143 0.00071
Os4 0.00297 0.00175 -0.00023
Os5 -0.00153 -0.00104 0.00022
Os6 0.00029 0.00017 0.00031
Os7 -0.00275 -0.00168 -0.00019
Os8 0.00139 0.00088 -0.00022
Os9 0.00165 0.00104 0.00000
Os10 0.07763 0.04422 -0.00104

Os10 moved by 0.00033 0.00058 0.01499; energy -155852.256928
Pd1 -0.00001 -0.00002 0.00093
Pd2 0.00001 0.00002 -0.00017
Pd3 0.00006 0.00010 0.00005
Pd4 -0.00001 -0.00001 -0.00132
Pd5 0.00005 0.00009 0.00474
Pd6 0.00018 0.00032 0.07802
Os1 0.00003 0.00005 -0.00860
Os2 0.00201 0.00352 0.17950
Os3 -0.00010 -0.00016 0.02142
Os4 -0.00007 -0.00011 0.01868
Os5 0.00000 0.00000 -0.00097
Os6 -0.00001 -0.00002 -0.00142
Os7 -0.00003 -0.00005 0.00348
Os8 0.00010 0.00018 -0.00129
Os9 -0.00010 -0.00017 0.00117
Os10 -0.00211 -0.00373 -0.29422

Os10 moved by -0.00033 -0.00058 -0.01499; energy -155852.256653
Pd1 0.00000 0.00000 -0.00076
Pd2 -0.00004 -0.00006 0.00006
Pd3 0.00008 0.00014 -0.00026
Pd4 -0.00002 -0.00003 0.00123
Pd5 0.00001 0.00001 -0.00453
Pd6 -0.00031 -0.00056 -0.08290
Os1 -0.00001 -0.00001 0.00880
Os2 -0.00161 -0.00283 -0.16454
Os3 -0.00011 -0.00019 -0.02077
Os4 0.00010 0.00016 -0.01921
Os5 -0.00013 -0.00023 0.00116
Os6 -0.00001 -0.00001 0.00158
Os7 -0.00003 -0.00005 -0.00378
Os8 0.00010 0.00018 0.00111
Os9 0.00000 0.00000 -0.00101
Os10 0.00197 0.00347 0.28382
```

The force constants are Φ(iα, jβ) = −ΔF(jβ)/Δu(iα), with the forces at rest taken off. In the first cell the force on Pd1 changes by -0.01794 eV/Å along its shift, so its spring that way is 0.01794/0.015 = 1.196 eV/Å² from this one sense. The two senses are averaged, and symmetry supplies the other atoms.

An exact Φ is symmetric, and each row sums to zero over the atoms, since moving the whole crystal costs nothing. The raw one is asymmetric by 0.00019 eV/Å² in root mean square and 0.0023 at most, and its sums miss zero by up to 0.00038. Both faults were taken out. That repair, weighted by the masses and applied to a mode's eigenvector, measures the mode's noise, which is taken as no less than the root-mean-square asymmetry divided by the mode's mean mass, weighted by the squared displacements. For the lowest mode its size is 2.01e-06 eV/Å²/amu, which is worth 521.47 × √2.01e-06 = 0.7 cm⁻¹. A mode whose frequency is under its own noise can't be told from zero.

Each site's own block of Φ gives the springs that hold it when all other atoms stand still, and the frequencies at which it would rattle alone:

| Site | Atoms | Principal springs (eV/Å²) | Lone frequencies (cm⁻¹) |
| --- | --- | --- | --- |
| Pd1 | 1 | 1.13 1.22 9.93 | 54 56 159 |
| Pd2 | 1 | 2.14 2.15 12.18 | 74 74 176 |
| Pd3 | 1 | 1.15 1.18 9.74 | 54 55 158 |
| Pd4 | 1 | 1.52 1.59 10.22 | 62 64 162 |
| Pd5 | 1 | 1.16 1.23 9.70 | 54 56 157 |
| Pd6 | 1 | 1.82 1.84 11.63 | 68 69 172 |
| Os1 | 1 | 10.19 10.24 19.96 | 121 121 169 |
| Os2 | 1 | 11.06 11.07 23.28 | 126 126 182 |
| Os3 | 1 | 9.69 9.69 18.80 | 118 118 164 |
| Os4 | 1 | 9.34 9.38 19.23 | 116 116 166 |
| Os5 | 1 | 10.94 10.95 23.04 | 125 125 181 |
| Os6 | 1 | 10.12 10.18 19.82 | 120 121 168 |
| Os7 | 1 | 9.30 9.35 19.19 | 115 116 166 |
| Os8 | 1 | 9.72 9.72 18.88 | 118 118 164 |
| Os9 | 1 | 6.16 6.17 19.27 | 94 94 166 |
| Os10 | 1 | 5.95 5.97 19.29 | 92 92 166 |

### The modes

Dividing Φ by the square roots of the two masses gives the dynamical matrix, whose eigenvalues are the squared frequencies. Three are the crystal's rigid translations, which leaves 45 optical modes. The matrix was first split by the point group's representations, so that each mode has a label however close two frequencies lie. By symmetry the optical modes are 30A′ + 15A″, allowed in both Raman and infrared spectra.

For the highest mode the eigenvalue is 0.1957 eV/Å²/amu, and 521.47 × √0.1957 = 230.7 cm⁻¹. The number of atoms that take part is the inverse of the sum of the squares of their shares of the kinetic energy.

| Mode | cm⁻¹ | THz | Symmetry | Allowed in | Atoms taking part | Kinetic energy and motion |
| --- | --- | --- | --- | --- | --- | --- |
| 1 | 23.0 | 0.69 | A″ | Raman and infrared | 5.5 | Pd 79%, Os 21% |
| 2 | 23.1 | 0.69 | A′ | Raman and infrared | 5.6 | Pd 78%, Os 22% |
| 3 | 25.0 | 0.75 | A″ | Raman and infrared | 10.9 | Os 65%, Pd 35% |
| 4 | 25.1 | 0.75 | A′ | Raman and infrared | 10.9 | Os 66%, Pd 34% |
| 5 | 43.2 | 1.29 | A″ | Raman and infrared | 5.4 | Pd 74%, Os 26% |
| 6 | 43.5 | 1.30 | A′ | Raman and infrared | 5.4 | Pd 74%, Os 26% |
| 7 | 48.6 | 1.46 | A″ | Raman and infrared | 11.1 | Os 56%, Pd 44% |
| 8 | 48.8 | 1.46 | A′ | Raman and infrared | 10.9 | Os 59%, Pd 41% |
| 9 | 51.4 | 1.54 | A′ | Raman and infrared | 9.8 | Os 78%, Pd 22% |
| 10 | 57.4 | 1.72 | A′ | Raman and infrared | 7.6 | Pd 70%, Os 30% |
| 11 | 59.6 | 1.79 | A″ | Raman and infrared | 5.9 | Pd 70%, Os 30% |
| 12 | 60.6 | 1.82 | A′ | Raman and infrared | 5.9 | Pd 72%, Os 28% |
| 13 | 69.0 | 2.07 | A′ | Raman and infrared | 7.4 | Pd 51%, Os 49% |
| 14 | 69.0 | 2.07 | A″ | Raman and infrared | 6.9 | Pd 53%, Os 47% |
| 15 | 77.6 | 2.33 | A″ | Raman and infrared | 8.7 | Pd 62%, Os 38% |
| 16 | 77.8 | 2.33 | A′ | Raman and infrared | 7.0 | Pd 61%, Os 39% |
| 17 | 80.3 | 2.41 | A″ | Raman and infrared | 4.5 | Pd 92% |
| 18 | 82.1 | 2.46 | A′ | Raman and infrared | 4.9 | Pd 87% |
| 19 | 86.0 | 2.58 | A″ | Raman and infrared | 5.3 | Pd 59%, Os 41% |
| 20 | 86.3 | 2.59 | A′ | Raman and infrared | 6.6 | Pd 68%, Os 32% |
| 21 | 99.6 | 2.99 | A′ | Raman and infrared | 7.0 | Os 94% |
| 22 | 99.7 | 2.99 | A″ | Raman and infrared | 7.0 | Os 94% |
| 23 | 99.9 | 3.00 | A′ | Raman and infrared | 10.2 | Os 77%, Pd 23% |
| 24 | 109.7 | 3.29 | A′ | Raman and infrared | 7.9 | Pd 68%, Os 32% |
| 25 | 117.8 | 3.53 | A′ | Raman and infrared | 9.4 | Os 99% |
| 26 | 118.3 | 3.55 | A″ | Raman and infrared | 9.4 | Os 99% |
| 27 | 139.8 | 4.19 | A′ | Raman and infrared | 6.5 | Os 100% |
| 28 | 139.9 | 4.19 | A″ | Raman and infrared | 6.5 | Os 100% |
| 29 | 143.3 | 4.30 | A′ | Raman and infrared | 10.4 | Os 75%, Pd 25% |
| 30 | 152.6 | 4.58 | A′ | Raman and infrared | 10.5 | Pd 60%, Os 40% |
| 31 | 156.0 | 4.68 | A′ | Raman and infrared | 6.1 | Os 100% |
| 32 | 156.0 | 4.68 | A″ | Raman and infrared | 6.1 | Os 100% |
| 33 | 163.4 | 4.90 | A″ | Raman and infrared | 6.4 | Os 100% |
| 34 | 163.5 | 4.90 | A′ | Raman and infrared | 6.4 | Os 100% |
| 35 | 164.9 | 4.94 | A′ | Raman and infrared | 5.4 | Os 100% |
| 36 | 165.0 | 4.95 | A″ | Raman and infrared | 5.3 | Os 100% |
| 37 | 174.0 | 5.22 | A′ | Raman and infrared | 11.0 | Os 70%, Pd 30% |
| 38 | 178.3 | 5.34 | A′ | Raman and infrared | 8.8 | Os 86% |
| 39 | 189.8 | 5.69 | A′ | Raman and infrared | 5.7 | Os 96% |
| 40 | 193.1 | 5.79 | A′ | Raman and infrared | 7.7 | Pd 66%, Os 34% |
| 41 | 208.4 | 6.25 | A′ | Raman and infrared | 6.8 | Pd 77%, Os 23% |
| 42 | 212.5 | 6.37 | A′ | Raman and infrared | 9.6 | Os 84%, Pd 16% |
| 43 | 220.3 | 6.60 | A′ | Raman and infrared | 7.0 | Pd 87% |
| 44 | 227.0 | 6.81 | A′ | Raman and infrared | 6.4 | Os 91% |
| 45 | 230.7 | 6.92 | A′ | Raman and infrared | 9.6 | Os 95% |

The eigenvectors of the lowest and highest modes follow, weighted by mass and of unit length, with one partner of any degenerate set:

| Atom | 23 cm⁻¹ (A″) | 23 cm⁻¹ (A′) | 25 cm⁻¹ (A″) | 227 cm⁻¹ (A′) | 231 cm⁻¹ (A′) |
| --- | --- | --- | --- | --- | --- |
| Pd1 | -0.458 0.265 0.000 | 0.263 0.455 -0.001 | -0.047 0.027 0.000 | 0.000 0.000 0.051 | 0.000 0.000 0.051 |
| Pd2 | -0.074 0.043 0.000 | 0.046 0.080 0.000 | -0.252 0.145 0.000 | 0.000 0.000 0.221 | 0.000 0.000 0.152 |
| Pd3 | -0.277 0.160 0.000 | 0.165 0.286 0.000 | -0.216 0.125 0.000 | 0.000 0.000 -0.116 | 0.000 0.000 -0.083 |
| Pd4 | -0.443 0.256 0.000 | 0.254 0.440 -0.001 | 0.122 -0.070 0.000 | 0.000 0.000 -0.005 | 0.000 0.000 -0.046 |
| Pd5 | -0.318 0.183 0.000 | 0.180 0.312 0.000 | 0.251 -0.145 0.000 | 0.000 0.000 -0.052 | 0.000 0.000 0.061 |
| Pd6 | -0.031 0.018 0.000 | 0.018 0.032 0.000 | 0.266 -0.153 0.000 | 0.000 0.000 0.146 | 0.000 0.000 -0.118 |
| Os1 | 0.166 -0.096 0.000 | -0.097 -0.168 0.000 | 0.032 -0.019 0.000 | 0.000 0.000 -0.063 | 0.000 0.000 0.301 |
| Os2 | 0.124 -0.071 0.000 | -0.072 -0.125 0.000 | 0.275 -0.159 0.000 | 0.000 0.000 0.478 | 0.000 0.000 -0.415 |
| Os3 | 0.148 -0.085 0.000 | -0.087 -0.150 0.000 | 0.213 -0.123 0.000 | 0.000 0.000 -0.254 | 0.000 0.000 0.265 |
| Os4 | 0.164 -0.094 0.000 | -0.096 -0.166 0.000 | 0.123 -0.071 0.000 | 0.000 0.000 0.135 | 0.000 0.000 -0.244 |
| Os5 | 0.062 -0.036 0.000 | -0.034 -0.058 0.000 | -0.288 0.166 0.000 | 0.000 0.000 0.462 | 0.000 0.000 0.389 |
| Os6 | 0.156 -0.090 0.000 | -0.091 -0.158 0.000 | -0.059 0.034 0.000 | 0.000 0.000 -0.046 | 0.000 0.000 -0.297 |
| Os7 | 0.133 -0.077 0.000 | -0.077 -0.134 0.000 | -0.148 0.085 0.000 | 0.000 0.000 0.129 | 0.000 0.000 0.239 |
| Os8 | 0.099 -0.057 0.000 | -0.056 -0.098 0.000 | -0.232 0.134 0.000 | 0.000 0.000 -0.247 | 0.000 0.000 -0.255 |
| Os9 | 0.039 -0.022 0.000 | -0.020 -0.035 0.000 | -0.313 0.181 0.000 | 0.000 0.000 -0.399 | 0.000 0.000 -0.310 |
| Os10 | 0.106 -0.061 0.000 | -0.062 -0.108 0.000 | 0.304 -0.175 0.000 | 0.000 0.000 -0.379 | 0.000 0.000 0.314 |

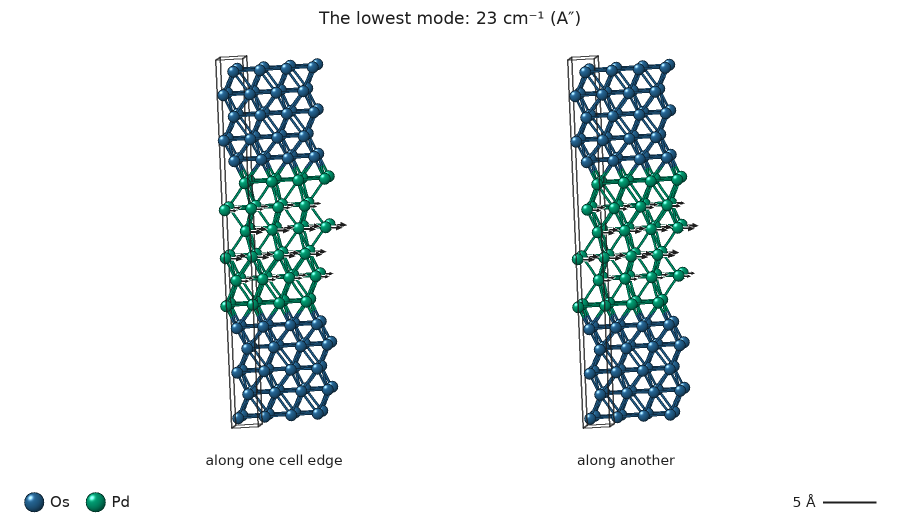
The lowest mode of polymorph S6 of Os5Pd3, at 23 cm⁻¹ (A″). Its kinetic energy and motion: Pd 79%, Os 21%. The arrows give the atoms' displacements, much enlarged and seen along two edges of the cell. Those under 15% of the largest are left out.

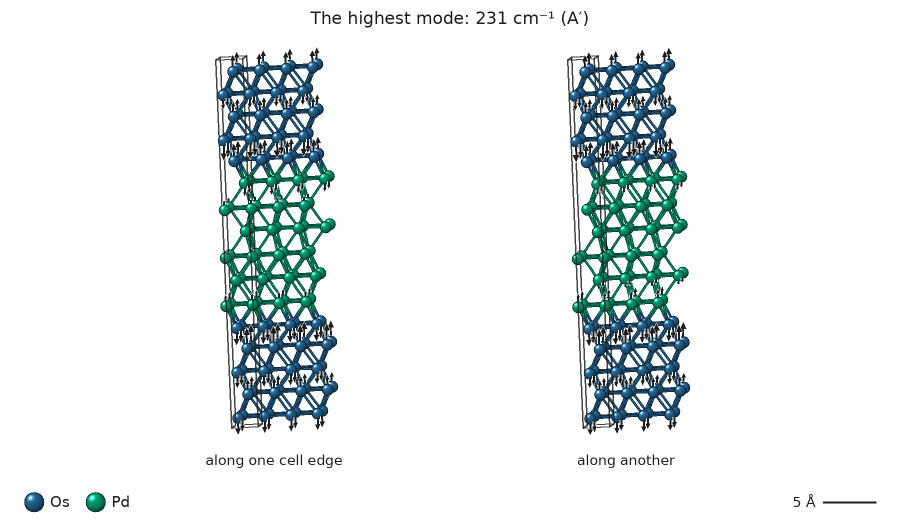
The highest mode of polymorph S6 of Os5Pd3, at 231 cm⁻¹ (A′). Its kinetic energy and motion: Os 95%. The arrows give the atoms' displacements, much enlarged and seen along two edges of the cell. Those under 15% of the largest are left out.

### Convergence and error bars

To test the settings, a mode was frozen in, by 0.03 Å for the atom that moves most, in both senses. The table has its normal coordinate Q in Å √amu, and the returned forces projected on it, in eV/(Å √amu). The frequency is 521.47 times the root of (F₋ − F₊)/2Q.

| Mode | k-mesh | Cutoff (eV) | Q | F₊ | F₋ | cm⁻¹ |
| --- | --- | --- | --- | --- | --- | --- |
| 23 cm⁻¹ (A″) | 15×15×1 | 500 | 0.58483 | -0.001134 | 0.001134 | 22.96 |
| 23 cm⁻¹ (A″) | 22×22×2 | 500 | 0.58483 | -0.001142 | 0.001143 | 23.05 |
| 23 cm⁻¹ (A″) | 15×15×1 | 650 | 0.58483 | -0.001134 | 0.001134 | 22.97 |
| 231 cm⁻¹ (A′) | 15×15×1 | 500 | 0.99755 | -0.192006 | 0.199477 | 231.00 |
| 231 cm⁻¹ (A′) | 22×22×2 | 500 | 0.99755 | -0.185672 | 0.197660 | 228.58 |
| 231 cm⁻¹ (A′) | 15×15×1 | 650 | 0.99755 | -0.192016 | 0.199376 | 230.97 |

So the mode at 23 cm⁻¹ (A″) moves by 0.09 for the finer mesh, 0.00 for the higher cutoff, 0.00 for freezing the mode in place of single atoms and 0.01 for the noise in the force constants, which add in quadrature to ±0.1 cm⁻¹.

So the mode at 231 cm⁻¹ (A′) moves by 2.42 for the finer mesh, 0.03 for the higher cutoff, 0.31 for freezing the mode in place of single atoms and 0.00 for the noise in the force constants, which add in quadrature to ±2.5 cm⁻¹.

The error bars are numerical, and rounded up. They leave out the functional's own error, which is usually the larger, and all effects of temperature.

### Against the learned potential

The search for structures calculated the same modes in its learned interatomic potential, which is neither PET-MAD nor PET-OMat, and returned the frequencies in the last column.

| Place | DFT (cm⁻¹) | Potential (cm⁻¹) |
| --- | --- | --- |
| 1 | 23 | 24 |
| 2 | 23 | 24 |
| 3 | 25 | 25 |
| 4 | 25 | 25 |
| 5 | 43 | 46 |
| 6 | 43 | 46 |
| 7 | 49 | 49 |
| 8 | 49 | 49 |
| 9 | 51 | 50 |
| 10 | 57 | 57 |
| 11 | 60 | 64 |
| 12 | 61 | 64 |
| 13 | 69 | 71 |
| 14 | 69 | 71 |
| 15 | 78 | 82 |
| 16 | 78 | 82 |
| 17 | 80 | 86 |
| 18 | 82 | 86 |
| 19 | 86 | 91 |
| 20 | 86 | 91 |
| 21 | 100 | 98 |
| 22 | 100 | 100 |
| 23 | 100 | 100 |
| 24 | 110 | 109 |
| 25 | 118 | 118 |
| 26 | 118 | 118 |
| 27 | 140 | 137 |
| 28 | 140 | 137 |
| 29 | 143 | 141 |
| 30 | 153 | 151 |
| 31 | 156 | 153 |
| 32 | 156 | 153 |
| 33 | 163 | 159 |
| 34 | 163 | 159 |
| 35 | 165 | 165 |
| 36 | 165 | 165 |
| 37 | 174 | 173 |
| 38 | 178 | 177 |
| 39 | 190 | 189 |
| 40 | 193 | 194 |
| 41 | 208 | 208 |
| 42 | 212 | 211 |
| 43 | 220 | 221 |
| 44 | 227 | 223 |
| 45 | 231 | 226 |

Paired in order of frequency, the learned potential's 45 optical modes differ from DFT's by 3 cm⁻¹ in root mean square, and by 6 at most. Above 100 cm⁻¹ the potential is 0.8% lower at the median. Its lowest is 24 cm⁻¹ and its highest 226. Each method is on its own relaxed cell.

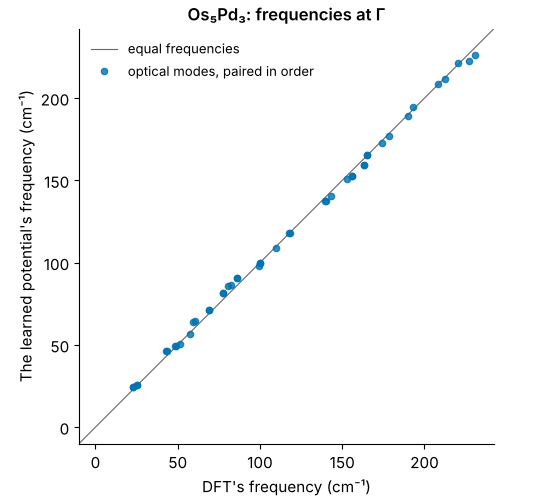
The optical frequencies at Γ of polymorph S6 of Os5Pd3, in the learned potential against DFT, paired in order of frequency and not by symmetry. An imaginary frequency is drawn as negative.


```
Our DFT code, r²SCAN+rVV10, a relaxation of the cell and the atoms: 16 atoms (Cm at rest), 15×15×1 k-points, 500 eV, 9 s on one NVIDIA H100 GPU
Our DFT code, r²SCAN+rVV10, the forces and stress at rest: 16 atoms (Cm at rest), 15×15×1 k-points, 500 eV, 4 s on one NVIDIA H100 GPU
Our DFT code, r²SCAN+rVV10, the forces of a displaced cell: 16 atoms (Cm at rest), 15×15×1 k-points, 500 eV, 4 s (median of 64 runs) on one NVIDIA H100 GPU
Our DFT code, r²SCAN+rVV10, the forces of a frozen mode: 16 atoms (Cm at rest), 15×15×1 k-points, 500 eV, 4 s (median of 4 runs) on one NVIDIA H100 GPU
Our DFT code, r²SCAN+rVV10, the forces of a frozen mode: 16 atoms (Cm at rest), 22×22×2 k-points, 500 eV, 9 s (median of 4 runs) on one NVIDIA H100 GPU
Our DFT code, r²SCAN+rVV10, the forces of a frozen mode: 16 atoms (Cm at rest), 15×15×1 k-points, 650 eV, 5 s (median of 4 runs) on one NVIDIA H100 GPU
```

### Limits

Only Γ was calculated, so these modes say nothing of distortions that enlarge the cell. They are harmonic, at 0 K.

## The vibrations under pressure: polymorph S6 of Os5Pd3

The modes are from r²SCAN+rVV10, in our DFT code. The log of the vibrations tells of the occupations.

Pressure shortens bonds and usually raises their frequencies, and a mode that falls instead may point to a coming distortion. The elastic constants and the atoms' shifts under strain, from strained cells, gave the cell and the atoms for a small pressure of each sign. Each of those cells then had its force constants calculated as the relaxed one had, by displacements of 0.015 Å in r²SCAN+rVV10, in our DFT code.

The relaxed cell was strained in each of the six ways, in both senses, with the atoms held at their fractional places. The stress in GPa, positive in tension, and the forces in eV/Å are from r²SCAN+rVV10 on a mesh of 16×17×1 k-points. Shears are engineering strains, and tensors are listed as xx, yy, zz, yz, xz and xy. Our DFT code returned:

```
strain xx +1%
stress 5.6523 1.8664 2.2683 0.0002 -0.1102 -0.0795
Pd1 -0.02113 0.00111 -0.00614
Pd2 -0.00053 0.00076 -0.01874
Pd3 0.02290 0.00032 -0.00550
Pd4 -0.00021 -0.00055 0.00508
Pd5 0.02040 -0.00311 -0.00493
Pd6 -0.02007 0.00086 0.04967
Os1 -0.03610 0.00068 0.00991
Os2 0.04932 0.00212 0.03864
Os3 -0.03122 0.00036 0.05550
Os4 0.04572 -0.00169 -0.03215
Os5 -0.04938 0.00056 -0.03128
Os6 0.03651 -0.00045 -0.00868
Os7 -0.04624 0.00306 0.03644
Os8 0.03113 -0.00254 -0.05155
Os9 0.02625 0.00062 0.00076
Os10 -0.02735 -0.00211 -0.03703

strain xx -1%
stress -6.5617 -2.5043 -1.6058 -0.0026 0.1216 -0.1128
Pd1 0.02505 0.00207 -0.01281
Pd2 -0.00230 0.00057 -0.00514
Pd3 -0.02272 0.00084 -0.00935
Pd4 -0.00069 -0.00038 0.00674
Pd5 -0.02157 -0.00514 0.00838
Pd6 0.02198 0.00102 0.02896
Os1 0.03011 -0.00151 0.00827
Os2 -0.04730 0.00251 0.04662
Os3 0.02170 -0.00174 0.05882
Os4 -0.03322 0.00198 -0.02900
Os5 0.04811 -0.00100 -0.03894
Os6 -0.02883 0.00166 -0.00749
Os7 0.03308 -0.00024 0.03325
Os8 -0.02225 -0.00009 -0.05455
Os9 -0.02444 0.00092 0.08568
Os10 0.02329 -0.00144 -0.11943

strain yy +1%
stress 1.9492 5.5902 2.2472 -0.0023 0.1141 -0.0992
Pd1 0.02442 0.00217 -0.00557
Pd2 -0.00214 0.00021 -0.01872
Pd3 -0.02168 0.00072 -0.00512
Pd4 -0.00088 -0.00055 0.00536
Pd5 -0.02075 -0.00447 -0.00520
Pd6 0.02072 0.00130 0.04785
Os1 0.03200 0.00167 0.01115
Os2 -0.04607 0.00176 0.03758
Os3 0.02298 0.00051 0.05297
Os4 -0.03581 -0.00154 -0.02981
Os5 0.04669 0.00075 -0.03064
Os6 -0.03066 -0.00133 -0.00980
Os7 0.03528 0.00298 0.03398
Os8 -0.02306 -0.00289 -0.04882
Os9 -0.02418 0.00023 0.00026
Os10 0.02313 -0.00152 -0.03547

strain yy -1%
stress -2.4153 -6.6625 -1.5952 -0.0009 -0.1201 -0.0915
Pd1 -0.02249 0.00086 -0.01338
Pd2 0.00028 0.00113 -0.00486
Pd3 0.02386 0.00041 -0.00973
Pd4 -0.00004 -0.00031 0.00641
Pd5 0.02141 -0.00354 0.00856
Pd6 -0.02134 0.00038 0.03073
Os1 -0.04351 -0.00355 0.00567
Os2 0.05378 0.00307 0.04637
Os3 -0.03773 -0.00200 0.06082
Os4 0.05284 0.00232 -0.03193
Os5 -0.05347 -0.00141 -0.03842
Os6 0.04382 0.00362 -0.00518
Os7 -0.05292 -0.00077 0.03651
Os8 0.03705 0.00048 -0.05667
Os9 0.02679 0.00150 0.08534
Os10 -0.02832 -0.00218 -0.12024

strain zz +1%
stress 1.6728 1.6258 6.8015 0.0002 0.0004 -0.1028
Pd1 0.00099 0.00069 -0.00909
Pd2 -0.00096 0.00066 -0.09629
Pd3 0.00061 0.00113 -0.01578
Pd4 -0.00031 -0.00026 0.00559
Pd5 0.00005 -0.00390 0.00669
Pd6 0.00015 0.00066 0.12031
Os1 -0.00734 -0.00357 0.00551
Os2 0.00354 0.00244 0.00237
Os3 -0.00861 -0.00251 0.03718
Os4 0.01032 0.00322 -0.00556
Os5 -0.00283 -0.00154 0.00354
Os6 0.00801 0.00368 -0.00654
Os7 -0.01028 -0.00186 0.01272
Os8 0.00788 0.00136 -0.03546
Os9 0.00102 0.00127 -0.14184
Os10 -0.00221 -0.00146 0.11665

strain zz -1%
stress -2.2169 -2.2322 -6.6043 -0.0030 0.0021 -0.0930
Pd1 0.00163 0.00247 -0.00945
Pd2 -0.00124 0.00063 0.07908
Pd3 0.00075 0.00012 0.00276
Pd4 -0.00064 -0.00080 0.00636
Pd5 0.00001 -0.00413 -0.00482
Pd6 0.00034 0.00111 -0.04865
Os1 0.00010 0.00421 0.01554
Os2 0.00082 0.00118 0.08773
Os3 -0.00276 0.00189 0.07597
Os4 0.00296 -0.00415 -0.05903
Os5 -0.00078 0.00203 -0.07851
Os6 0.00100 -0.00376 -0.01234
Os7 -0.00373 0.00551 0.06055
Os8 0.00283 -0.00456 -0.06966
Os9 0.00051 -0.00039 0.24095
Os10 -0.00181 -0.00135 -0.28649

strain yz +2%
stress -0.2208 -0.3221 0.1503 3.6836 -0.0265 0.1363
Pd1 -0.00148 0.00185 -0.00767
Pd2 -0.00060 -0.04818 -0.00939
Pd3 0.00406 -0.01394 -0.00738
Pd4 -0.00034 -0.00195 0.00688
Pd5 0.00278 -0.00341 0.00058
Pd6 -0.00462 0.05749 0.03618
Os1 -0.01721 -0.00063 0.01038
Os2 0.01319 -0.03788 0.03956
Os3 -0.01831 -0.01867 0.06459
Os4 0.01860 0.02911 -0.03596
Os5 -0.01377 0.03949 -0.03111
Os6 0.01851 -0.00053 -0.00917
Os7 -0.01917 -0.02466 0.03974
Os8 0.01816 0.01440 -0.06042
Os9 0.00434 -0.17576 0.04939
Os10 -0.00412 0.18327 -0.08618

strain yz -2%
stress -0.2265 -0.3191 0.1448 -3.6888 -0.0037 -0.3255
Pd1 -0.00114 0.00115 -0.01058
Pd2 -0.00025 0.04907 -0.00725
Pd3 0.00495 0.01505 -0.00690
Pd4 -0.00096 0.00094 0.00500
Pd5 0.00343 -0.00437 0.00414
Pd6 -0.00474 -0.05532 0.03337
Os1 -0.01661 -0.00013 0.00418
Os2 0.01526 0.04257 0.04159
Os3 -0.01938 0.01794 0.05870
Os4 0.02007 -0.02964 -0.02988
Os5 -0.01387 -0.03960 -0.03517
Os6 0.01711 0.00168 -0.00346
Os7 -0.02010 0.02827 0.03486
Os8 0.01887 -0.01787 -0.05471
Os9 0.00199 0.17768 0.04871
Os10 -0.00462 -0.18741 -0.08257

strain xz +2%
stress -0.5182 -0.0230 0.1449 -0.0139 3.7081 -0.0962
Pd1 0.00372 0.00142 -0.00880
Pd2 -0.05074 0.00066 -0.00782
Pd3 -0.01745 0.00043 -0.00738
Pd4 -0.00181 -0.00028 0.00629
Pd5 -0.00161 -0.00448 0.00158
Pd6 0.06161 0.00088 0.03514
Os1 0.00745 -0.00087 0.00722
Os2 -0.04788 0.00127 0.04036
Os3 -0.01280 -0.00040 0.06171
Os4 0.02494 -0.00017 -0.03275
Os5 0.04842 0.00029 -0.03267
Os6 -0.00816 0.00128 -0.00626
Os7 -0.02227 0.00172 0.03699
Os8 0.00994 -0.00170 -0.05744
Os9 -0.17810 0.00148 0.04873
Os10 0.18475 -0.00154 -0.08489

strain xz -2%
stress -0.0518 -0.4932 0.1470 0.0092 -3.6757 -0.0928
Pd1 0.00385 0.00176 -0.00942
Pd2 0.04661 0.00055 -0.00850
Pd3 0.01098 0.00083 -0.00683
Pd4 0.00137 -0.00087 0.00568
Pd5 -0.00441 -0.00338 0.00284
Pd6 -0.05098 0.00087 0.03429
Os1 0.00879 -0.00007 0.00688
Os2 0.02927 0.00345 0.04005
Os3 0.02551 -0.00052 0.06178
Os4 -0.03454 0.00017 -0.03297
Os5 -0.02893 -0.00073 -0.03311
Os6 -0.00634 0.00001 -0.00595
Os7 0.03133 0.00136 0.03757
Os8 -0.02360 -0.00142 -0.05757
Os9 0.17608 0.00040 0.04881
Os10 -0.18498 -0.00243 -0.08355

strain xy +2%
stress -0.4534 -0.3429 0.3674 0.2266 0.0002 3.8292
Pd1 0.00108 0.04868 -0.00779
Pd2 -0.00147 -0.00084 -0.00994
Pd3 0.00173 -0.04531 -0.00746
Pd4 -0.00077 -0.00123 0.00480
Pd5 -0.00017 -0.04624 0.00010
Pd6 0.00016 0.04385 0.03667
Os1 -0.00273 0.07057 0.00874
Os2 0.00146 -0.09275 0.04033
Os3 -0.00387 0.05505 0.06269
Os4 0.00399 -0.08113 -0.03546
Os5 -0.00070 0.09528 -0.03233
Os6 0.00372 -0.06970 -0.00753
Os7 -0.00429 0.08269 0.04004
Os8 0.00338 -0.05702 -0.05911
Os9 -0.00052 -0.04729 0.04071
Os10 -0.00101 0.04540 -0.07443

strain xy -2%
stress -0.5166 -0.3225 0.3915 -0.2275 0.0040 -4.0125
Pd1 -0.00033 -0.04435 -0.01143
Pd2 -0.00102 0.00250 -0.00918
Pd3 0.00039 0.04539 -0.00763
Pd4 -0.00007 0.00010 0.00670
Pd5 0.00197 0.03785 0.00352
Pd6 -0.00058 -0.04201 0.03855
Os1 -0.00972 -0.07226 0.00658
Os2 0.00425 0.09934 0.04065
Os3 -0.01080 -0.05849 0.05343
Os4 0.01104 0.08409 -0.02438
Os5 -0.00396 -0.09793 -0.03433
Os6 0.01033 0.07182 -0.00552
Os7 -0.01105 -0.08277 0.02755
Os8 0.01035 0.05673 -0.04810
Os9 0.00104 0.05028 0.03909
Os10 -0.00182 -0.05028 -0.07552
```

### The squeezed cell

Its vectors, as rows in Å, are:

```
 2.3539  -1.3590   0.0003
 2.3539   1.3590   0.0000
 0.7774   1.3546  35.1334
```

It returned this stress in GPa, positive in tension:

```
-3.8417   0.0030   0.0018
 0.0030  -3.8382   0.0031
 0.0018   0.0031  -3.8639
```

So its pressure is +3.8481 GPa from the relaxed cell's -0.0001, at a volume -1.20% from it. The largest force left on an atom is 3.3 meV/Å. Its displaced cells returned these forces in eV/Å, with the shifts in Å:

```
at rest
Pd1 -0.00024 -0.00041 0.00048
Pd2 -0.00005 -0.00009 -0.00248
Pd3 0.00016 0.00028 -0.00020
Pd4 -0.00003 -0.00006 0.00010
Pd5 0.00023 0.00040 -0.00045
Pd6 -0.00007 -0.00012 0.00247
Os1 -0.00039 -0.00068 -0.00166
Os2 0.00017 0.00029 0.00048
Os3 -0.00034 -0.00059 -0.00272
Os4 0.00036 0.00063 0.00194
Os5 -0.00018 -0.00032 0.00063
Os6 0.00038 0.00067 0.00161
Os7 -0.00041 -0.00071 -0.00246
Os8 0.00039 0.00068 0.00223
Os9 0.00006 0.00010 -0.00330
Os10 -0.00003 -0.00006 0.00331

Pd1 moved by 0.01299 0.00750 0.00000
Pd1 -0.01720 -0.01144 0.00027
Pd2 0.00021 -0.00002 -0.00240
Pd3 0.00715 0.00494 -0.00044
Pd4 0.01092 0.00694 0.00057
Pd5 -0.00120 -0.00049 -0.00049
Pd6 0.00006 0.00004 0.00249
Os1 -0.00045 -0.00072 -0.00167
Os2 0.00012 0.00030 0.00054
Os3 -0.00036 -0.00056 -0.00272
Os4 0.00044 0.00067 0.00192
Os5 -0.00020 -0.00031 0.00067
Os6 0.00043 0.00071 0.00162
Os7 -0.00048 -0.00076 -0.00241
Os8 0.00041 0.00066 0.00220
Os9 0.00020 0.00020 -0.00344
Os10 -0.00007 -0.00015 0.00330

Pd1 moved by -0.01299 -0.00750 0.00000
Pd1 0.01718 0.00980 0.00053
Pd2 -0.00031 -0.00018 -0.00249
Pd3 -0.00705 -0.00397 -0.00057
Pd4 -0.01121 -0.00664 0.00036
Pd5 0.00166 0.00129 -0.00039
Pd6 -0.00020 -0.00029 0.00248
Os1 -0.00034 -0.00065 -0.00164
Os2 0.00021 0.00028 0.00043
Os3 -0.00033 -0.00062 -0.00273
Os4 0.00028 0.00059 0.00197
Os5 -0.00018 -0.00033 0.00059
Os6 0.00033 0.00063 0.00159
Os7 -0.00034 -0.00066 -0.00251
Os8 0.00037 0.00069 0.00231
Os9 -0.00008 0.00001 -0.00325
Os10 0.00001 0.00004 0.00331

Pd1 moved by 0.00033 0.00058 0.01499
Pd1 -0.00077 -0.00137 -0.16422
Pd2 -0.00005 -0.00009 0.00005
Pd3 0.00032 0.00057 0.07635
Pd4 0.00035 0.00063 0.08633
Pd5 0.00023 0.00041 -0.00079
Pd6 -0.00007 -0.00013 0.00183
Os1 -0.00041 -0.00070 -0.00170
Os2 0.00019 0.00033 0.00008
Os3 -0.00035 -0.00060 -0.00283
Os4 0.00037 0.00064 0.00204
Os5 -0.00018 -0.00032 0.00165
Os6 0.00036 0.00063 0.00190
Os7 -0.00041 -0.00070 -0.00282
Os8 0.00039 0.00068 0.00223
Os9 0.00005 0.00009 -0.00429
Os10 -0.00004 -0.00006 0.00419

Pd1 moved by -0.00033 -0.00058 -0.01499
Pd1 0.00028 0.00052 0.16523
Pd2 -0.00005 -0.00010 -0.00500
Pd3 -0.00002 -0.00005 -0.08118
Pd4 -0.00037 -0.00067 -0.08165
Pd5 0.00023 0.00040 -0.00019
Pd6 -0.00007 -0.00012 0.00305
Os1 -0.00038 -0.00066 -0.00162
Os2 0.00015 0.00026 0.00086
Os3 -0.00033 -0.00058 -0.00262
Os4 0.00035 0.00061 0.00186
Os5 -0.00018 -0.00032 -0.00041
Os6 0.00040 0.00070 0.00132
Os7 -0.00042 -0.00072 -0.00208
Os8 0.00038 0.00067 0.00222
Os9 0.00006 0.00011 -0.00227
Os10 -0.00003 -0.00005 0.00246

Pd2 moved by 0.01299 0.00750 0.00000
Pd1 0.00004 -0.00035 0.00045
Pd2 -0.03020 -0.01737 -0.00232
Pd3 0.00958 0.00600 0.00021
Pd4 0.00002 0.00002 0.00008
Pd5 0.00019 0.00042 -0.00040
Pd6 0.00004 -0.00010 0.00250
Os1 -0.00074 -0.00086 -0.00165
Os2 0.00034 0.00039 0.00052
Os3 -0.00032 -0.00059 -0.00282
Os4 0.00053 0.00068 0.00198
Os5 0.00488 0.00249 0.00061
Os6 0.00052 0.00071 0.00165
Os7 -0.00044 -0.00068 -0.00252
Os8 0.00029 0.00064 0.00231
Os9 0.01549 0.00871 -0.00396
Os10 -0.00021 -0.00012 0.00336

Pd2 moved by -0.01299 -0.00750 0.00000
Pd1 -0.00049 -0.00050 0.00047
Pd2 0.02995 0.01742 -0.00215
Pd3 -0.00946 -0.00508 0.00025
Pd4 -0.00010 -0.00012 0.00012
Pd5 0.00028 0.00038 -0.00050
Pd6 -0.00018 -0.00014 0.00244
Os1 -0.00005 -0.00051 -0.00164
Os2 0.00001 0.00019 0.00045
Os3 -0.00036 -0.00059 -0.00263
Os4 0.00020 0.00057 0.00190
Os5 -0.00522 -0.00318 0.00082
Os6 0.00026 0.00061 0.00159
Os7 -0.00039 -0.00074 -0.00248
Os8 0.00049 0.00070 0.00225
Os9 -0.01507 -0.00902 -0.00414
Os10 0.00014 0.00000 0.00326

Pd2 moved by 0.00033 0.00058 0.01499
Pd1 -0.00021 -0.00035 0.00301
Pd2 -0.00085 -0.00152 -0.19923
Pd3 0.00044 0.00077 0.07994
Pd4 -0.00003 -0.00005 -0.00013
Pd5 0.00022 0.00038 -0.00035
Pd6 -0.00006 -0.00011 0.00242
Os1 -0.00041 -0.00072 -0.00093
Os2 0.00019 0.00032 0.00056
Os3 -0.00037 -0.00063 -0.00260
Os4 0.00040 0.00069 0.00161
Os5 -0.00006 -0.00009 0.02450
Os6 0.00041 0.00070 0.00157
Os7 -0.00042 -0.00073 -0.00584
Os8 0.00039 0.00068 0.00616
Os9 0.00041 0.00073 0.08613
Os10 -0.00005 -0.00009 0.00319

Pd2 moved by -0.00033 -0.00058 -0.01499
Pd1 -0.00027 -0.00046 -0.00204
Pd2 0.00076 0.00137 0.19654
Pd3 -0.00008 -0.00016 -0.07583
Pd4 -0.00004 -0.00007 0.00031
Pd5 0.00025 0.00043 -0.00057
Pd6 -0.00008 -0.00013 0.00253
Os1 -0.00037 -0.00065 -0.00235
Os2 0.00015 0.00026 0.00041
Os3 -0.00032 -0.00055 -0.00288
Os4 0.00033 0.00057 0.00230
Os5 -0.00032 -0.00057 -0.02410
Os6 0.00036 0.00062 0.00158
Os7 -0.00040 -0.00070 0.00101
Os8 0.00039 0.00068 -0.00165
Os9 -0.00034 -0.00061 -0.09869
Os10 -0.00002 -0.00003 0.00343

Pd3 moved by 0.01299 0.00750 0.00000
Pd1 0.00697 0.00386 0.00073
Pd2 0.00958 0.00525 -0.00275
Pd3 -0.01702 -0.00935 -0.00014
Pd4 0.00005 -0.00011 0.00024
Pd5 0.00025 0.00041 -0.00049
Pd6 -0.00048 -0.00040 0.00242
Os1 -0.00033 -0.00063 -0.00164
Os2 0.00003 0.00018 0.00046
Os3 -0.00021 -0.00052 -0.00270
Os4 0.00026 0.00058 0.00194
Os5 0.00100 0.00043 0.00059
Os6 0.00030 0.00056 0.00161
Os7 -0.00037 -0.00070 -0.00250
Os8 0.00029 0.00062 0.00231
Os9 -0.00054 -0.00031 -0.00334
Os10 0.00021 0.00014 0.00327

Pd3 moved by -0.01299 -0.00750 0.00000
Pd1 -0.00723 -0.00505 0.00079
Pd2 -0.00946 -0.00584 -0.00282
Pd3 0.01692 0.01066 -0.00009
Pd4 -0.00013 0.00002 -0.00001
Pd5 0.00021 0.00041 -0.00041
Pd6 0.00034 0.00017 0.00251
Os1 -0.00046 -0.00074 -0.00167
Os2 0.00031 0.00041 0.00050
Os3 -0.00047 -0.00067 -0.00275
Os4 0.00046 0.00068 0.00195
Os5 -0.00137 -0.00108 0.00068
Os6 0.00047 0.00077 0.00161
Os7 -0.00045 -0.00072 -0.00243
Os8 0.00049 0.00072 0.00219
Os9 0.00065 0.00053 -0.00340
Os10 -0.00028 -0.00026 0.00335

Pd3 moved by 0.00033 0.00058 0.01499
Pd1 0.00000 0.00001 0.08147
Pd2 0.00016 0.00029 0.07311
Pd3 -0.00028 -0.00052 -0.16194
Pd4 -0.00004 -0.00006 0.00110
Pd5 0.00020 0.00035 -0.00034
Pd6 -0.00007 -0.00012 0.00220
Os1 -0.00039 -0.00068 -0.00143
Os2 0.00017 0.00030 0.00019
Os3 -0.00035 -0.00061 -0.00271
Os4 0.00037 0.00064 0.00193
Os5 -0.00016 -0.00027 0.00138
Os6 0.00040 0.00070 0.00165
Os7 -0.00044 -0.00076 -0.00294
Os8 0.00039 0.00067 0.00242
Os9 0.00007 0.00013 0.00041
Os10 -0.00004 -0.00007 0.00352

Pd3 moved by -0.00033 -0.00058 -0.01499
Pd1 -0.00044 -0.00079 -0.07605
Pd2 -0.00030 -0.00054 -0.08267
Pd3 0.00061 0.00110 0.16200
Pd4 -0.00003 -0.00005 -0.00099
Pd5 0.00026 0.00046 -0.00058
Pd6 -0.00007 -0.00013 0.00273
Os1 -0.00039 -0.00068 -0.00188
Os2 0.00016 0.00028 0.00075
Os3 -0.00033 -0.00057 -0.00274
Os4 0.00035 0.00061 0.00197
Os5 -0.00021 -0.00037 -0.00015
Os6 0.00036 0.00063 0.00157
Os7 -0.00038 -0.00067 -0.00197
Os8 0.00039 0.00068 0.00208
Os9 0.00005 0.00008 -0.00719
Os10 -0.00002 -0.00004 0.00312

Pd4 moved by 0.01299 0.00750 0.00000
Pd1 0.01093 0.00620 0.00014
Pd2 0.00001 -0.00002 -0.00248
Pd3 0.00024 0.00022 -0.00021
Pd4 -0.02264 -0.01371 -0.00053
Pd5 0.01138 0.00749 0.00055
Pd6 0.00029 -0.00006 0.00240
Os1 -0.00029 -0.00062 -0.00167
Os2 0.00029 0.00032 0.00047
Os3 -0.00055 -0.00069 -0.00265
Os4 0.00034 0.00060 0.00187
Os5 -0.00033 -0.00039 0.00062
Os6 0.00027 0.00060 0.00163
Os7 -0.00035 -0.00066 -0.00239
Os8 0.00045 0.00069 0.00218
Os9 0.00017 0.00016 -0.00326
Os10 -0.00020 -0.00012 0.00333

Pd4 moved by -0.01299 -0.00750 0.00000
Pd1 -0.01120 -0.00738 -0.00012
Pd2 -0.00012 -0.00016 -0.00249
Pd3 0.00007 0.00036 -0.00019
Pd4 0.02261 0.01359 0.00074
Pd5 -0.01114 -0.00631 -0.00052
Pd6 -0.00043 -0.00019 0.00256
Os1 -0.00050 -0.00075 -0.00164
Os2 0.00005 0.00027 0.00049
Os3 -0.00014 -0.00049 -0.00280
Os4 0.00039 0.00066 0.00202
Os5 -0.00005 -0.00024 0.00064
Os6 0.00050 0.00073 0.00159
Os7 -0.00048 -0.00076 -0.00252
Os8 0.00034 0.00066 0.00231
Os9 -0.00004 0.00004 -0.00335
Os10 0.00013 0.00000 0.00329

Pd4 moved by 0.00033 0.00058 0.01499
Pd1 0.00009 0.00018 0.08224
Pd2 -0.00006 -0.00011 -0.00269
Pd3 0.00023 0.00041 0.00089
Pd4 -0.00099 -0.00175 -0.16919
Pd5 0.00077 0.00134 0.08352
Pd6 -0.00002 -0.00004 0.00550
Os1 -0.00039 -0.00068 -0.00137
Os2 0.00017 0.00029 0.00159
Os3 -0.00035 -0.00061 -0.00261
Os4 0.00036 0.00063 0.00137
Os5 -0.00019 -0.00033 0.00034
Os6 0.00037 0.00065 0.00161
Os7 -0.00040 -0.00070 -0.00249
Os8 0.00039 0.00068 0.00225
Os9 0.00005 0.00008 -0.00279
Os10 -0.00003 -0.00006 0.00184

Pd4 moved by -0.00033 -0.00058 -0.01499
Pd1 -0.00061 -0.00107 -0.08575
Pd2 -0.00005 -0.00008 -0.00225
Pd3 0.00009 0.00016 -0.00119
Pd4 0.00091 0.00162 0.16931
Pd5 -0.00025 -0.00046 -0.07993
Pd6 -0.00012 -0.00021 -0.00056
Os1 -0.00040 -0.00069 -0.00194
Os2 0.00017 0.00029 -0.00062
Os3 -0.00033 -0.00058 -0.00281
Os4 0.00037 0.00063 0.00250
Os5 -0.00017 -0.00030 0.00093
Os6 0.00039 0.00068 0.00164
Os7 -0.00042 -0.00073 -0.00244
Os8 0.00038 0.00066 0.00221
Os9 0.00007 0.00012 -0.00383
Os10 -0.00003 -0.00006 0.00471

Pd5 moved by 0.01299 0.00750 0.00000
Pd1 -0.00167 -0.00130 0.00053
Pd2 -0.00010 -0.00007 -0.00251
Pd3 0.00018 0.00027 -0.00025
Pd4 0.01135 0.00665 0.00011
Pd5 -0.01738 -0.00990 -0.00089
Pd6 0.00729 0.00419 0.00293
Os1 -0.00051 -0.00080 -0.00165
Os2 -0.00001 0.00020 0.00046
Os3 -0.00007 -0.00048 -0.00280
Os4 0.00025 0.00061 0.00202
Os5 -0.00015 -0.00034 0.00063
Os6 0.00043 0.00074 0.00158
Os7 -0.00032 -0.00071 -0.00251
Os8 0.00040 0.00075 0.00230
Os9 0.00002 0.00006 -0.00329
Os10 0.00030 0.00013 0.00334

Pd5 moved by -0.01299 -0.00750 0.00000
Pd1 0.00119 0.00049 0.00039
Pd2 -0.00001 -0.00011 -0.00246
Pd3 0.00014 0.00027 -0.00015
Pd4 -0.01118 -0.00716 -0.00064
Pd5 0.01741 0.01150 0.00017
Pd6 -0.00722 -0.00483 0.00257
Os1 -0.00029 -0.00056 -0.00166
Os2 0.00036 0.00037 0.00054
Os3 -0.00062 -0.00070 -0.00265
Os4 0.00048 0.00064 0.00187
Os5 -0.00022 -0.00030 0.00064
Os6 0.00034 0.00060 0.00165
Os7 -0.00050 -0.00072 -0.00241
Os8 0.00038 0.00060 0.00217
Os9 0.00010 0.00015 -0.00332
Os10 -0.00037 -0.00024 0.00329

Pd5 moved by 0.00033 0.00058 0.01499
Pd1 -0.00031 -0.00053 0.00023
Pd2 -0.00003 -0.00005 -0.00236
Pd3 0.00014 0.00025 -0.00006
Pd4 0.00054 0.00096 0.07956
Pd5 -0.00051 -0.00092 -0.16200
Pd6 0.00014 0.00027 0.07940
Os1 -0.00039 -0.00067 -0.00166
Os2 0.00014 0.00024 0.00066
Os3 -0.00033 -0.00057 -0.00255
Os4 0.00039 0.00068 0.00161
Os5 -0.00020 -0.00035 0.00068
Os6 0.00039 0.00067 0.00178
Os7 -0.00043 -0.00075 -0.00255
Os8 0.00039 0.00068 0.00226
Os9 0.00008 0.00013 -0.00349
Os10 -0.00002 -0.00004 0.00849

Pd5 moved by -0.00033 -0.00058 -0.01499
Pd1 -0.00017 -0.00029 0.00082
Pd2 -0.00008 -0.00014 -0.00258
Pd3 0.00018 0.00032 -0.00029
Pd4 -0.00066 -0.00116 -0.08387
Pd5 0.00100 0.00177 0.16093
Pd6 -0.00025 -0.00046 -0.07004
Os1 -0.00040 -0.00069 -0.00163
Os2 0.00019 0.00034 0.00033
Os3 -0.00035 -0.00061 -0.00289
Os4 0.00033 0.00058 0.00226
Os5 -0.00017 -0.00029 0.00060
Os6 0.00038 0.00066 0.00144
Os7 -0.00039 -0.00068 -0.00238
Os8 0.00039 0.00067 0.00222
Os9 0.00004 0.00007 -0.00314
Os10 -0.00004 -0.00008 -0.00176

Pd6 moved by 0.01299 0.00750 0.00000
Pd1 -0.00011 -0.00024 0.00047
Pd2 0.00006 -0.00007 -0.00247
Pd3 -0.00024 -0.00001 -0.00017
Pd4 0.00034 0.00000 0.00015
Pd5 0.00740 0.00507 -0.00073
Pd6 -0.02571 -0.01556 0.00208
Os1 -0.00043 -0.00064 -0.00161
Os2 0.00702 0.00426 0.00040
Os3 -0.00063 -0.00076 -0.00273
Os4 0.00056 0.00075 0.00196
Os5 -0.00040 -0.00046 0.00071
Os6 0.00030 0.00060 0.00161
Os7 -0.00059 -0.00081 -0.00249
Os8 0.00061 0.00076 0.00219
Os9 0.00019 0.00026 -0.00331
Os10 0.01163 0.00688 0.00394

Pd6 moved by -0.01299 -0.00750 0.00000
Pd1 -0.00037 -0.00057 0.00050
Pd2 -0.00017 -0.00011 -0.00250
Pd3 0.00058 0.00055 -0.00022
Pd4 -0.00039 -0.00014 0.00000
Pd5 -0.00711 -0.00395 -0.00076
Pd6 0.02598 0.01461 0.00219
Os1 -0.00037 -0.00071 -0.00172
Os2 -0.00669 -0.00365 0.00049
Os3 -0.00004 -0.00044 -0.00277
Os4 0.00017 0.00051 0.00199
Os5 0.00002 -0.00017 0.00055
Os6 0.00047 0.00072 0.00161
Os7 -0.00024 -0.00061 -0.00241
Os8 0.00018 0.00059 0.00227
Os9 -0.00008 -0.00006 -0.00328
Os10 -0.01195 -0.00657 0.00405

Pd6 moved by 0.00033 0.00058 0.01499
Pd1 -0.00023 -0.00040 -0.00012
Pd2 -0.00004 -0.00006 -0.00253
Pd3 0.00013 0.00022 -0.00045
Pd4 -0.00007 -0.00012 0.00313
Pd5 0.00051 0.00091 0.07210
Pd6 -0.00077 -0.00138 -0.18831
Os1 -0.00039 -0.00068 -0.00167
Os2 0.00036 0.00062 0.02598
Os3 -0.00036 -0.00062 0.00056
Os4 0.00033 0.00058 -0.00118
Os5 -0.00016 -0.00028 0.00058
Os6 0.00038 0.00066 0.00212
Os7 -0.00034 -0.00060 -0.00267
Os8 0.00036 0.00063 0.00239
Os9 0.00003 0.00005 -0.00312
Os10 0.00026 0.00048 0.09318

Pd6 moved by -0.00033 -0.00058 -0.01499
Pd1 -0.00025 -0.00043 0.00111
Pd2 -0.00007 -0.00013 -0.00242
Pd3 0.00020 0.00034 0.00007
Pd4 0.00001 0.00001 -0.00294
Pd5 -0.00008 -0.00015 -0.07734
Pd6 0.00060 0.00109 0.19097
Os1 -0.00039 -0.00068 -0.00157
Os2 -0.00001 -0.00002 -0.02420
Os3 -0.00033 -0.00057 -0.00600
Os4 0.00040 0.00069 0.00498
Os5 -0.00021 -0.00036 0.00069
Os6 0.00039 0.00067 0.00108
Os7 -0.00048 -0.00083 -0.00227
Os8 0.00042 0.00073 0.00210
Os9 0.00009 0.00015 -0.00351
Os10 -0.00028 -0.00051 -0.08075

Os1 moved by 0.01299 0.00750 0.00000
Pd1 -0.00029 -0.00045 0.00047
Pd2 -0.00039 -0.00027 -0.00248
Pd3 0.00022 0.00033 -0.00020
Pd4 0.00007 0.00000 0.00011
Pd5 0.00012 0.00028 -0.00044
Pd6 -0.00011 -0.00009 0.00250
Os1 -0.13627 -0.07883 -0.00175
Os2 -0.00277 -0.00148 0.00070
Os3 -0.00197 -0.00146 -0.00258
Os4 0.06835 0.03981 -0.00008
Os5 0.00044 -0.00002 0.00084
Os6 0.07086 0.04098 0.00395
Os7 -0.00106 -0.00096 -0.00280
Os8 -0.00014 0.00043 0.00206
Os9 -0.00020 -0.00008 -0.00340
Os10 0.00314 0.00179 0.00312

Os1 moved by -0.01299 -0.00750 0.00000
Pd1 -0.00018 -0.00037 0.00051
Pd2 0.00029 0.00008 -0.00244
Pd3 0.00010 0.00023 -0.00019
Pd4 -0.00014 -0.00012 0.00010
Pd5 0.00034 0.00053 -0.00048
Pd6 -0.00004 -0.00016 0.00249
Os1 0.13550 0.07734 -0.00188
Os2 0.00311 0.00206 0.00025
Os3 0.00112 0.00059 -0.00259
Os4 -0.06749 -0.03876 0.00054
Os5 -0.00082 -0.00061 0.00083
Os6 -0.06984 -0.04004 0.00346
Os7 0.00002 -0.00008 -0.00278
Os8 0.00092 0.00093 0.00231
Os9 0.00032 0.00028 -0.00349
Os10 -0.00320 -0.00190 0.00335

Os1 moved by 0.00033 0.00058 0.01499
Pd1 -0.00025 -0.00043 0.00045
Pd2 -0.00006 -0.00011 -0.00175
Pd3 0.00017 0.00030 0.00002
Pd4 -0.00004 -0.00007 0.00039
Pd5 0.00024 0.00041 -0.00048
Pd6 -0.00004 -0.00007 0.00244
Os1 -0.00382 -0.00669 -0.31313
Os2 0.00007 0.00013 0.02259
Os3 -0.00037 -0.00064 0.01159
Os4 0.00185 0.00323 0.12314
Os5 -0.00023 -0.00040 -0.00618
Os6 0.00241 0.00420 0.13480
Os7 -0.00038 -0.00065 0.01205
Os8 0.00030 0.00053 0.02503
Os9 0.00007 0.00012 -0.00526
Os10 0.00008 0.00014 -0.00570

Os1 moved by -0.00033 -0.00058 -0.01499
Pd1 -0.00023 -0.00039 0.00053
Pd2 -0.00004 -0.00007 -0.00318
Pd3 0.00015 0.00026 -0.00042
Pd4 -0.00003 -0.00005 -0.00018
Pd5 0.00024 0.00041 -0.00044
Pd6 -0.00011 -0.00018 0.00255
Os1 0.00301 0.00529 0.30963
Os2 0.00027 0.00047 -0.02173
Os3 -0.00032 -0.00055 -0.01707
Os4 -0.00125 -0.00219 -0.13122
Os5 -0.00015 -0.00025 0.00742
Os6 -0.00148 -0.00259 -0.11922
Os7 -0.00047 -0.00082 -0.01721
Os8 0.00049 0.00084 -0.02044
Os9 0.00006 0.00010 -0.00132
Os10 -0.00016 -0.00027 0.01229

Os2 moved by 0.01299 0.00750 0.00000
Pd1 -0.00028 -0.00040 0.00052
Pd2 0.00011 0.00000 -0.00244
Pd3 0.00003 0.00017 -0.00019
Pd4 0.00009 -0.00003 0.00011
Pd5 0.00004 0.00033 -0.00051
Pd6 0.00678 0.00384 0.00264
Os1 -0.00333 -0.00245 -0.00176
Os2 -0.14657 -0.08440 0.00010
Os3 0.07157 0.04131 -0.00025
Os4 0.00278 0.00178 0.00140
Os5 -0.00111 -0.00086 0.00076
Os6 0.00075 0.00079 0.00196
Os7 -0.00266 -0.00199 -0.00264
Os8 0.00161 0.00139 0.00215
Os9 0.00128 0.00085 -0.00340
Os10 0.06890 0.03970 0.00155

Os2 moved by -0.01299 -0.00750 0.00000
Pd1 -0.00019 -0.00042 0.00045
Pd2 -0.00022 -0.00019 -0.00248
Pd3 0.00030 0.00040 -0.00022
Pd4 -0.00015 -0.00009 0.00012
Pd5 0.00041 0.00049 -0.00044
Pd6 -0.00693 -0.00407 0.00261
Os1 0.00254 0.00108 -0.00168
Os2 0.14697 0.08489 0.00045
Os3 -0.07247 -0.04214 -0.00009
Os4 -0.00188 -0.00080 0.00115
Os5 0.00073 0.00024 0.00073
Os6 0.00002 0.00053 0.00202
Os7 0.00184 0.00053 -0.00277
Os8 -0.00084 -0.00001 0.00231
Os9 -0.00115 -0.00066 -0.00338
Os10 -0.06897 -0.03980 0.00123

Os2 moved by 0.00033 0.00058 0.01499
Pd1 -0.00021 -0.00036 0.00009
Pd2 -0.00003 -0.00005 -0.00241
Pd3 0.00015 0.00026 -0.00049
Pd4 -0.00004 -0.00006 0.00123
Pd5 0.00021 0.00036 -0.00027
Pd6 0.00008 0.00014 0.02750
Os1 -0.00034 -0.00058 0.02056
Os2 -0.00368 -0.00645 -0.35838
Os3 0.00142 0.00248 0.13296
Os4 0.00042 0.00073 0.01644
Os5 -0.00027 -0.00047 0.00093
Os6 0.00041 0.00070 -0.00552
Os7 -0.00044 -0.00077 -0.00614
Os8 0.00044 0.00076 0.00523
Os9 0.00011 0.00018 -0.00418
Os10 0.00178 0.00313 0.17245

Os2 moved by -0.00033 -0.00058 -0.01499
Pd1 -0.00027 -0.00046 0.00087
Pd2 -0.00008 -0.00013 -0.00256
Pd3 0.00018 0.00030 0.00007
Pd4 -0.00003 -0.00005 -0.00098
Pd5 0.00026 0.00045 -0.00061
Pd6 -0.00022 -0.00039 -0.02267
Os1 -0.00044 -0.00077 -0.02372
Os2 0.00399 0.00700 0.36231
Os3 -0.00195 -0.00341 -0.12591
Os4 0.00029 0.00050 -0.01335
Os5 -0.00009 -0.00015 0.00027
Os6 0.00035 0.00061 0.00895
Os7 -0.00037 -0.00064 0.00111
Os8 0.00034 0.00058 -0.00075
Os9 0.00000 -0.00001 -0.00232
Os10 -0.00197 -0.00345 -0.18071

Os3 moved by 0.01299 0.00750 0.00000
Pd1 -0.00026 -0.00038 0.00048
Pd2 -0.00003 -0.00009 -0.00252
Pd3 0.00030 0.00035 -0.00022
Pd4 -0.00024 -0.00016 0.00009
Pd5 0.00051 0.00051 -0.00046
Pd6 -0.00036 -0.00028 0.00245
Os1 -0.00201 -0.00157 -0.00182
Os2 0.07229 0.04186 -0.00168
Os3 -0.12943 -0.07518 -0.00232
Os4 0.06035 0.03511 0.00361
Os5 0.00098 0.00035 0.00062
Os6 -0.00010 0.00042 0.00157
Os7 0.00243 0.00091 -0.00236
Os8 -0.00079 0.00003 0.00222
Os9 -0.00110 -0.00053 -0.00322
Os10 -0.00254 -0.00136 0.00357

Os3 moved by -0.01299 -0.00750 0.00000
Pd1 -0.00023 -0.00044 0.00050
Pd2 -0.00008 -0.00009 -0.00244
Pd3 0.00004 0.00020 -0.00017
Pd4 0.00017 0.00004 0.00010
Pd5 -0.00004 0.00030 -0.00047
Pd6 0.00022 0.00003 0.00247
Os1 0.00108 0.00047 -0.00188
Os2 -0.07176 -0.04160 -0.00114
Os3 0.12878 0.07386 -0.00243
Os4 -0.05949 -0.03405 0.00332
Os5 -0.00134 -0.00100 0.00066
Os6 0.00087 0.00090 0.00191
Os7 -0.00325 -0.00236 -0.00254
Os8 0.00155 0.00137 0.00216
Os9 0.00122 0.00073 -0.00338
Os10 0.00226 0.00163 0.00333

Os3 moved by 0.00033 0.00058 0.01499
Pd1 -0.00023 -0.00040 0.00037
Pd2 -0.00011 -0.00018 -0.00234
Pd3 0.00018 0.00031 -0.00020
Pd4 0.00001 0.00001 0.00020
Pd5 0.00020 0.00034 -0.00029
Pd6 -0.00007 -0.00012 0.00577
Os1 -0.00044 -0.00076 0.01262
Os2 0.00188 0.00328 0.12361
Os3 -0.00359 -0.00628 -0.29593
Os4 0.00209 0.00365 0.11911
Os5 -0.00017 -0.00029 0.00344
Os6 0.00029 0.00051 0.02477
Os7 -0.00040 -0.00070 -0.01026
Os8 0.00035 0.00061 -0.00106
Os9 0.00008 0.00013 -0.00443
Os10 -0.00007 -0.00011 0.02461

Os3 moved by -0.00033 -0.00058 -0.01499
Pd1 -0.00024 -0.00042 0.00058
Pd2 0.00000 0.00000 -0.00262
Pd3 0.00015 0.00025 -0.00022
Pd4 -0.00007 -0.00013 0.00002
Pd5 0.00027 0.00047 -0.00063
Pd6 -0.00008 -0.00013 -0.00078
Os1 -0.00036 -0.00062 -0.01605
Os2 -0.00171 -0.00300 -0.13527
Os3 0.00293 0.00514 0.29283
Os4 -0.00123 -0.00216 -0.10498
Os5 -0.00020 -0.00034 -0.00211
Os6 0.00047 0.00080 -0.02111
Os7 -0.00041 -0.00071 0.00525
Os8 0.00043 0.00074 0.00540
Os9 0.00003 0.00006 -0.00217
Os10 0.00002 0.00003 -0.01816

Os4 moved by 0.01299 0.00750 0.00000
Pd1 -0.00015 -0.00037 0.00050
Pd2 0.00012 -0.00004 -0.00239
Pd3 0.00006 0.00023 -0.00018
Pd4 -0.00006 -0.00009 0.00009
Pd5 0.00012 0.00039 -0.00040
Pd6 0.00012 0.00000 0.00236
Os1 0.06751 0.03863 -0.00040
Os2 0.00260 0.00142 0.00050
Os3 0.05954 0.03402 -0.00410
Os4 -0.12454 -0.07082 0.00180
Os5 -0.00242 -0.00160 0.00074
Os6 -0.00019 -0.00004 0.00199
Os7 -0.00553 -0.00391 -0.00261
Os8 0.00314 0.00228 0.00221
Os9 0.00260 0.00163 -0.00352
Os10 -0.00291 -0.00173 0.00340

Os4 moved by -0.01299 -0.00750 0.00000
Pd1 -0.00032 -0.00045 0.00048
Pd2 -0.00021 -0.00015 -0.00250
Pd3 0.00026 0.00033 -0.00022
Pd4 -0.00001 -0.00003 0.00010
Pd5 0.00036 0.00042 -0.00050
Pd6 -0.00027 -0.00024 0.00249
Os1 -0.06834 -0.03993 0.00024
Os2 -0.00208 -0.00115 0.00047
Os3 -0.06029 -0.03513 -0.00456
Os4 0.12495 0.07262 0.00190
Os5 0.00206 0.00094 0.00069
Os6 0.00116 0.00099 0.00175
Os7 0.00474 0.00250 -0.00286
Os8 -0.00237 -0.00090 0.00246
Os9 -0.00250 -0.00140 -0.00336
Os10 0.00285 0.00160 0.00342

Os4 moved by 0.00033 0.00058 0.01499
Pd1 -0.00025 -0.00043 0.00058
Pd2 -0.00003 -0.00005 -0.00281
Pd3 0.00016 0.00027 -0.00021
Pd4 -0.00008 -0.00013 -0.00046
Pd5 0.00028 0.00048 -0.00078
Pd6 -0.00008 -0.00013 -0.00060
Os1 0.00123 0.00216 0.13156
Os2 0.00030 0.00052 0.01560
Os3 0.00120 0.00211 0.10404
Os4 -0.00284 -0.00499 -0.29937
Os5 -0.00018 -0.00031 -0.00305
Os6 0.00033 0.00058 0.01608
Os7 -0.00047 -0.00080 0.02185
Os8 0.00050 0.00087 -0.00560
Os9 0.00007 0.00012 0.00057
Os10 -0.00016 -0.00027 0.02260

Os4 moved by -0.00033 -0.00058 -0.01499
Pd1 -0.00022 -0.00039 0.00040
Pd2 -0.00008 -0.00014 -0.00212
Pd3 0.00016 0.00029 -0.00018
Pd4 0.00001 0.00002 0.00066
Pd5 0.00019 0.00033 -0.00013
Pd6 -0.00007 -0.00011 0.00555
Os1 -0.00188 -0.00328 -0.12279
Os2 0.00004 0.00006 -0.01415
Os3 -0.00202 -0.00353 -0.12006
Os4 0.00356 0.00624 0.30167
Os5 -0.00019 -0.00033 0.00423
Os6 0.00043 0.00074 -0.01283
Os7 -0.00036 -0.00063 -0.02675
Os8 0.00028 0.00049 0.01012
Os9 0.00005 0.00008 -0.00713
Os10 0.00010 0.00017 -0.01651

Os5 moved by 0.01299 0.00750 0.00000
Pd1 -0.00025 -0.00039 0.00047
Pd2 0.00501 0.00272 -0.00262
Pd3 0.00135 0.00104 -0.00021
Pd4 -0.00017 -0.00013 0.00009
Pd5 0.00027 0.00038 -0.00048
Pd6 -0.00028 -0.00027 0.00251
Os1 0.00023 -0.00038 -0.00212
Os2 -0.00074 -0.00027 0.00026
Os3 0.00082 0.00007 -0.00274
Os4 -0.00188 -0.00062 0.00230
Os5 -0.14542 -0.08403 0.00072
Os6 -0.00262 -0.00116 0.00166
Os7 0.00154 0.00054 -0.00166
Os8 0.07211 0.04199 -0.00034
Os9 0.06866 0.03968 -0.00129
Os10 0.00137 0.00084 0.00345

Os5 moved by -0.01299 -0.00750 0.00000
Pd1 -0.00023 -0.00042 0.00047
Pd2 -0.00509 -0.00295 -0.00264
Pd3 -0.00103 -0.00046 -0.00019
Pd4 0.00011 0.00001 0.00011
Pd5 0.00020 0.00043 -0.00043
Pd6 0.00014 0.00002 0.00241
Os1 -0.00103 -0.00097 -0.00192
Os2 0.00109 0.00083 0.00049
Os3 -0.00150 -0.00127 -0.00269
Os4 0.00260 0.00192 0.00207
Os5 0.14498 0.08349 0.00095
Os6 0.00339 0.00249 0.00171
Os7 -0.00255 -0.00166 -0.00194
Os8 -0.07110 -0.04100 -0.00023
Os9 -0.06852 -0.03950 -0.00153
Os10 -0.00146 -0.00095 0.00335

Os5 moved by 0.00033 0.00058 0.01499
Pd1 -0.00021 -0.00037 0.00148
Pd2 0.00001 0.00003 0.02191
Pd3 0.00017 0.00029 0.00054
Pd4 -0.00004 -0.00007 -0.00019
Pd5 0.00023 0.00040 -0.00043
Pd6 -0.00003 -0.00005 0.00243
Os1 -0.00037 -0.00064 -0.00849
Os2 0.00015 0.00026 0.00087
Os3 -0.00032 -0.00055 0.00002
Os4 0.00031 0.00054 -0.00165
Os5 -0.00394 -0.00690 -0.35758
Os6 0.00045 0.00079 0.02350
Os7 -0.00033 -0.00056 0.01298
Os8 0.00198 0.00345 0.12558
Os9 0.00196 0.00344 0.17685
Os10 -0.00002 -0.00004 0.00218

Os5 moved by -0.00033 -0.00058 -0.01499
Pd1 -0.00026 -0.00046 -0.00057
Pd2 -0.00012 -0.00021 -0.02670
Pd3 0.00016 0.00027 -0.00099
Pd4 -0.00003 -0.00005 0.00041
Pd5 0.00024 0.00041 -0.00051
Pd6 -0.00011 -0.00019 0.00255
Os1 -0.00041 -0.00070 0.00511
Os2 0.00018 0.00031 0.00021
Os3 -0.00036 -0.00062 -0.00553
Os4 0.00040 0.00069 0.00562
Os5 0.00359 0.00630 0.35635
Os6 0.00031 0.00053 -0.02054
Os7 -0.00049 -0.00085 -0.01710
Os8 -0.00134 -0.00236 -0.13368
Os9 -0.00173 -0.00303 -0.16896
Os10 -0.00003 -0.00005 0.00433

Os6 moved by 0.01299 0.00750 0.00000
Pd1 -0.00019 -0.00037 0.00045
Pd2 0.00008 -0.00004 -0.00247
Pd3 0.00008 0.00017 -0.00016
Pd4 -0.00015 -0.00013 0.00009
Pd5 0.00028 0.00048 -0.00044
Pd6 -0.00016 -0.00019 0.00245
Os1 0.06983 0.04002 -0.00348
Os2 0.00054 0.00041 0.00031
Os3 -0.00082 -0.00082 -0.00280
Os4 -0.00021 -0.00008 0.00221
Os5 -0.00320 -0.00215 0.00090
Os6 -0.13461 -0.07678 0.00188
Os7 0.06648 0.03806 -0.00107
Os8 -0.00094 -0.00040 0.00207
Os9 0.00322 0.00198 -0.00340
Os10 -0.00024 -0.00018 0.00345

Os6 moved by -0.01299 -0.00750 0.00000
Pd1 -0.00029 -0.00045 0.00052
Pd2 -0.00018 -0.00014 -0.00254
Pd3 0.00025 0.00038 -0.00024
Pd4 0.00009 0.00001 0.00011
Pd5 0.00019 0.00034 -0.00045
Pd6 0.00001 -0.00007 0.00245
Os1 -0.07087 -0.04100 -0.00399
Os2 -0.00019 0.00016 0.00024
Os3 0.00014 -0.00036 -0.00254
Os4 0.00116 0.00095 0.00231
Os5 0.00283 0.00151 0.00038
Os6 0.13536 0.07823 0.00170
Os7 -0.06744 -0.03928 -0.00045
Os8 0.00189 0.00144 0.00212
Os9 -0.00311 -0.00178 -0.00305
Os10 0.00017 0.00007 0.00343

Os6 moved by 0.00033 0.00058 0.01499
Pd1 -0.00023 -0.00039 0.00077
Pd2 -0.00003 -0.00006 -0.00250
Pd3 0.00016 0.00027 -0.00018
Pd4 -0.00003 -0.00005 0.00008
Pd5 0.00022 0.00038 -0.00028
Pd6 -0.00008 -0.00013 0.00299
Os1 0.00146 0.00256 0.11918
Os2 0.00016 0.00028 -0.00673
Os3 -0.00046 -0.00079 0.02015
Os4 0.00043 0.00074 0.01650
Os5 -0.00028 -0.00049 0.02272
Os6 -0.00298 -0.00524 -0.30745
Os7 0.00118 0.00207 0.12845
Os8 0.00037 0.00065 0.01695
Os9 0.00018 0.00031 -0.01238
Os10 -0.00006 -0.00010 0.00172

Os6 moved by -0.00033 -0.00058 -0.01499
Pd1 -0.00025 -0.00043 0.00020
Pd2 -0.00007 -0.00013 -0.00248
Pd3 0.00017 0.00029 -0.00025
Pd4 -0.00004 -0.00007 0.00012
Pd5 0.00026 0.00044 -0.00064
Pd6 -0.00007 -0.00012 0.00194
Os1 -0.00241 -0.00420 -0.13484
Os2 0.00018 0.00032 0.00774
Os3 -0.00024 -0.00042 -0.02573
Os4 0.00033 0.00056 -0.01239
Os5 -0.00009 -0.00017 -0.02136
Os6 0.00377 0.00660 0.31095
Os7 -0.00188 -0.00328 -0.12150
Os8 0.00041 0.00072 -0.01246
Os9 -0.00006 -0.00009 0.00584
Os10 -0.00002 -0.00003 0.00486

Os7 moved by 0.01299 0.00750 0.00000
Pd1 -0.00031 -0.00046 0.00049
Pd2 -0.00008 -0.00005 -0.00246
Pd3 0.00021 0.00029 -0.00025
Pd4 0.00003 -0.00001 0.00011
Pd5 0.00033 0.00041 -0.00048
Pd6 -0.00025 -0.00022 0.00256
Os1 -0.00103 -0.00093 -0.00178
Os2 -0.00208 -0.00096 0.00044
Os3 0.00250 0.00103 -0.00295
Os4 -0.00480 -0.00258 0.00236
Os5 0.00177 0.00095 0.00067
Os6 0.06737 0.03930 -0.00025
Os7 -0.12451 -0.07232 -0.00247
Os8 0.06091 0.03552 0.00410
Os9 -0.00267 -0.00145 -0.00341
Os10 0.00262 0.00150 0.00332

Os7 moved by -0.01299 -0.00750 0.00000
Pd1 -0.00016 -0.00036 0.00047
Pd2 -0.00003 -0.00011 -0.00242
Pd3 0.00013 0.00026 -0.00015
Pd4 -0.00010 -0.00011 0.00008
Pd5 0.00015 0.00040 -0.00041
Pd6 0.00010 -0.00002 0.00230
Os1 0.00004 -0.00006 -0.00200
Os2 0.00242 0.00157 0.00037
Os3 -0.00317 -0.00224 -0.00271
Os4 0.00548 0.00383 0.00207
Os5 -0.00232 -0.00126 0.00056
Os6 -0.06656 -0.03804 0.00038
Os7 0.12400 0.07037 -0.00231
Os8 -0.06006 -0.03425 0.00361
Os9 0.00278 0.00166 -0.00341
Os10 -0.00267 -0.00164 0.00356

Os7 moved by 0.00033 0.00058 0.01499
Pd1 -0.00021 -0.00037 0.00011
Pd2 -0.00006 -0.00011 -0.00591
Pd3 0.00014 0.00024 -0.00070
Pd4 0.00000 0.00001 0.00007
Pd5 0.00021 0.00036 -0.00054
Pd6 -0.00010 -0.00017 0.00227
Os1 -0.00042 -0.00072 0.01299
Os2 0.00015 0.00026 -0.00310
Os3 -0.00022 -0.00038 -0.01051
Os4 0.00030 0.00053 0.02622
Os5 -0.00006 -0.00009 0.01539
Os6 0.00184 0.00322 0.12060
Os7 -0.00361 -0.00633 -0.30173
Os8 0.00210 0.00366 0.12064
Os9 -0.00008 -0.00013 0.01721
Os10 0.00001 0.00003 0.00701

Os7 moved by -0.00033 -0.00058 -0.01499
Pd1 -0.00026 -0.00045 0.00085
Pd2 -0.00004 -0.00008 0.00094
Pd3 0.00018 0.00031 0.00027
Pd4 -0.00007 -0.00013 0.00013
Pd5 0.00026 0.00045 -0.00037
Pd6 -0.00004 -0.00007 0.00266
Os1 -0.00037 -0.00064 -0.01629
Os2 0.00019 0.00033 0.00415
Os3 -0.00047 -0.00081 0.00502
Os4 0.00043 0.00074 -0.02239
Os5 -0.00031 -0.00055 -0.01467
Os6 -0.00122 -0.00214 -0.12933
Os7 0.00279 0.00490 0.29812
Os8 -0.00118 -0.00207 -0.10542
Os9 0.00019 0.00032 -0.02324
Os10 -0.00008 -0.00014 -0.00043

Os8 moved by 0.01299 0.00750 0.00000
Pd1 -0.00022 -0.00042 0.00050
Pd2 -0.00016 -0.00012 -0.00247
Pd3 0.00006 0.00023 -0.00020
Pd4 0.00002 -0.00004 0.00011
Pd5 0.00024 0.00048 -0.00046
Pd6 0.00014 -0.00004 0.00241
Os1 -0.00092 -0.00094 -0.00189
Os2 0.00139 0.00100 0.00051
Os3 -0.00150 -0.00129 -0.00270
Os4 0.00312 0.00224 0.00200
Os5 0.07133 0.04135 0.00221
Os6 -0.00096 -0.00039 0.00185
Os7 0.06000 0.03428 -0.00383
Os8 -0.12922 -0.07408 0.00194
Os9 -0.00202 -0.00151 -0.00335
Os10 -0.00132 -0.00074 0.00337

Os8 moved by -0.01299 -0.00750 0.00000
Pd1 -0.00026 -0.00040 0.00048
Pd2 0.00004 -0.00005 -0.00247
Pd3 0.00026 0.00033 -0.00020
Pd4 -0.00009 -0.00007 0.00009
Pd5 0.00023 0.00033 -0.00046
Pd6 -0.00029 -0.00021 0.00253
Os1 0.00014 -0.00043 -0.00162
Os2 -0.00106 -0.00041 0.00045
Os3 0.00083 0.00006 -0.00267
Os4 -0.00240 -0.00095 0.00186
Os5 -0.07190 -0.04165 0.00280
Os6 0.00186 0.00145 0.00179
Os7 -0.06097 -0.03549 -0.00416
Os8 0.12997 0.07555 0.00188
Os9 0.00236 0.00131 -0.00356
Os10 0.00126 0.00063 0.00326

Os8 moved by 0.00033 0.00058 0.01499
Pd1 -0.00027 -0.00047 0.00050
Pd2 -0.00004 -0.00006 0.00141
Pd3 0.00019 0.00033 -0.00005
Pd4 -0.00007 -0.00012 0.00013
Pd5 0.00028 0.00048 -0.00044
Pd6 -0.00009 -0.00016 0.00262
Os1 -0.00048 -0.00082 0.02087
Os2 0.00015 0.00026 0.00342
Os3 -0.00035 -0.00061 -0.00588
Os4 0.00036 0.00061 -0.00587
Os5 0.00170 0.00298 0.13653
Os6 0.00033 0.00058 0.01638
Os7 0.00120 0.00211 0.10536
Os8 -0.00291 -0.00511 -0.29445
Os9 0.00000 0.00001 0.01736
Os10 0.00000 0.00000 0.00211

Os8 moved by -0.00033 -0.00058 -0.01499
Pd1 -0.00020 -0.00035 0.00048
Pd2 -0.00007 -0.00012 -0.00639
Pd3 0.00013 0.00023 -0.00039
Pd4 0.00000 0.00000 0.00008
Pd5 0.00020 0.00034 -0.00048
Pd6 -0.00005 -0.00009 0.00233
Os1 -0.00030 -0.00053 -0.02460
Os2 0.00018 0.00031 -0.00256
Os3 -0.00033 -0.00057 0.00058
Os4 0.00036 0.00063 0.00983
Os5 -0.00189 -0.00331 -0.12272
Os6 0.00044 0.00076 -0.01304
Os7 -0.00216 -0.00377 -0.12070
Os8 0.00366 0.00641 0.29686
Os9 0.00010 0.00016 -0.02381
Os10 -0.00006 -0.00010 0.00452

Os9 moved by 0.01299 0.00750 0.00000
Pd1 -0.00010 -0.00031 0.00047
Pd2 0.01512 0.00897 -0.00214
Pd3 -0.00043 -0.00013 -0.00013
Pd4 0.00007 0.00000 0.00008
Pd5 0.00019 0.00036 -0.00042
Pd6 0.00006 0.00004 0.00240
Os1 -0.00066 -0.00086 -0.00182
Os2 0.00140 0.00105 0.00045
Os3 -0.00150 -0.00122 -0.00263
Os4 0.00291 0.00216 0.00198
Os5 0.06863 0.03893 -0.00040
Os6 0.00355 0.00254 0.00170
Os7 -0.00315 -0.00228 -0.00222
Os8 -0.00170 -0.00090 0.00169
Os9 -0.08271 -0.04719 -0.00238
Os10 -0.00168 -0.00115 0.00337

Os9 moved by -0.01299 -0.00750 0.00000
Pd1 -0.00038 -0.00050 0.00050
Pd2 -0.01545 -0.00876 -0.00210
Pd3 0.00075 0.00071 -0.00023
Pd4 -0.00013 -0.00012 0.00012
Pd5 0.00027 0.00045 -0.00048
Pd6 -0.00020 -0.00028 0.00252
Os1 -0.00014 -0.00051 -0.00187
Os2 -0.00105 -0.00046 0.00037
Os3 0.00081 0.00003 -0.00281
Os4 -0.00219 -0.00088 0.00217
Os5 -0.06859 -0.04027 -0.00074
Os6 -0.00277 -0.00123 0.00158
Os7 0.00231 0.00084 -0.00200
Os8 0.00269 0.00192 0.00165
Os9 0.08246 0.04803 -0.00207
Os10 0.00161 0.00104 0.00338

Os9 moved by 0.00033 0.00058 0.01499
Pd1 -0.00029 -0.00050 -0.00055
Pd2 0.00042 0.00074 0.09247
Pd3 0.00016 0.00028 0.00366
Pd4 -0.00001 -0.00001 0.00062
Pd5 0.00024 0.00042 -0.00063
Pd6 -0.00007 -0.00013 0.00269
Os1 -0.00037 -0.00065 -0.00363
Os2 0.00019 0.00034 -0.00042
Os3 -0.00032 -0.00056 -0.00389
Os4 0.00038 0.00066 0.00586
Os5 0.00155 0.00272 0.16596
Os6 0.00036 0.00062 -0.00766
Os7 -0.00048 -0.00083 0.01812
Os8 0.00039 0.00069 0.02256
Os9 -0.00208 -0.00367 -0.29949
Os10 -0.00007 -0.00012 0.00433

Os9 moved by -0.00033 -0.00058 -0.01499
Pd1 -0.00019 -0.00032 0.00146
Pd2 -0.00046 -0.00082 -0.09226
Pd3 0.00016 0.00028 -0.00393
Pd4 -0.00006 -0.00011 -0.00041
Pd5 0.00023 0.00040 -0.00029
Pd6 -0.00007 -0.00012 0.00229
Os1 -0.00041 -0.00071 0.00033
Os2 0.00014 0.00024 0.00143
Os3 -0.00036 -0.00062 -0.00163
Os4 0.00034 0.00059 -0.00184
Os5 -0.00208 -0.00365 -0.17978
Os6 0.00040 0.00069 0.01055
Os7 -0.00034 -0.00059 -0.02235
Os8 0.00040 0.00068 -0.01859
Os9 0.00229 0.00404 0.30280
Os10 0.00001 0.00001 0.00223

Os10 moved by 0.01299 0.00750 0.00000
Pd1 -0.00028 -0.00050 0.00049
Pd2 -0.00022 -0.00015 -0.00248
Pd3 0.00041 0.00048 -0.00023
Pd4 -0.00020 -0.00012 0.00010
Pd5 0.00057 0.00059 -0.00041
Pd6 0.01184 0.00641 0.00202
Os1 0.00276 0.00117 -0.00162
Os2 0.06892 0.04041 0.00188
Os3 -0.00284 -0.00193 -0.00207
Os4 -0.00251 -0.00103 0.00148
Os5 0.00123 0.00058 0.00065
Os6 0.00018 0.00054 0.00179
Os7 0.00224 0.00084 -0.00262
Os8 -0.00089 -0.00001 0.00233
Os9 -0.00159 -0.00099 -0.00335
Os10 -0.07962 -0.04630 0.00205

Os10 moved by -0.01299 -0.00750 0.00000
Pd1 -0.00020 -0.00031 0.00048
Pd2 0.00012 -0.00003 -0.00245
Pd3 -0.00008 0.00007 -0.00017
Pd4 0.00013 -0.00001 0.00009
Pd5 -0.00010 0.00022 -0.00041
Pd6 -0.01175 -0.00704 0.00210
Os1 -0.00356 -0.00252 -0.00175
Os2 -0.06899 -0.03911 0.00146
Os3 0.00195 0.00106 -0.00214
Os4 0.00325 0.00231 0.00167
Os5 -0.00161 -0.00122 0.00077
Os6 0.00059 0.00079 0.00184
Os7 -0.00306 -0.00230 -0.00255
Os8 0.00168 0.00137 0.00213
Os9 0.00171 0.00120 -0.00338
Os10 0.07993 0.04552 0.00232

Os10 moved by 0.00033 0.00058 0.01499
Pd1 -0.00025 -0.00042 0.00135
Pd2 -0.00003 -0.00005 -0.00260
Pd3 0.00015 0.00026 0.00001
Pd4 -0.00003 -0.00005 -0.00130
Pd5 0.00026 0.00045 0.00462
Pd6 0.00017 0.00031 0.08693
Os1 -0.00038 -0.00065 -0.01049
Os2 0.00210 0.00368 0.18475
Os3 -0.00034 -0.00058 0.01885
Os4 0.00028 0.00049 0.02118
Os5 -0.00011 -0.00020 -0.00045
Os6 0.00038 0.00066 0.00005
Os7 -0.00041 -0.00071 0.00120
Os8 0.00039 0.00067 0.00106
Os9 0.00000 0.00001 -0.00224
Os10 -0.00218 -0.00385 -0.30290

Os10 moved by -0.00033 -0.00058 -0.01499
Pd1 -0.00023 -0.00040 -0.00038
Pd2 -0.00008 -0.00014 -0.00235
Pd3 0.00018 0.00031 -0.00038
Pd4 -0.00004 -0.00007 0.00156
Pd5 0.00021 0.00037 -0.00562
Pd6 -0.00036 -0.00065 -0.08695
Os1 -0.00041 -0.00070 0.00749
Os2 -0.00160 -0.00281 -0.16837
Os3 -0.00035 -0.00061 -0.02390
Os4 0.00044 0.00076 -0.01795
Os5 -0.00025 -0.00043 0.00171
Os6 0.00038 0.00066 0.00320
Os7 -0.00041 -0.00070 -0.00625
Os8 0.00039 0.00067 0.00346
Os9 0.00010 0.00018 -0.00435
Os10 0.00202 0.00356 0.29909
```

### The stretched cell

Its vectors, as rows in Å, are:

```
 2.3707  -1.3687   0.0003
 2.3706   1.3686  -0.0002
 0.7818   1.3625  35.4815
```

It returned this stress in GPa, positive in tension:

```
 3.6051  -0.0034   0.0000
-0.0034   3.6011  -0.0001
 0.0000  -0.0001   3.6039
```

So its pressure is -3.6032 GPa from the relaxed cell's -0.0001, at a volume +1.20% from it. The largest force left on an atom is 3.0 meV/Å. Its displaced cells returned these forces in eV/Å, with the shifts in Å:

```
at rest
Pd1 0.00018 0.00031 0.00046
Pd2 0.00003 0.00006 -0.00266
Pd3 -0.00001 -0.00001 -0.00003
Pd4 0.00001 0.00002 -0.00064
Pd5 -0.00014 -0.00024 -0.00008
Pd6 -0.00004 -0.00006 0.00297
Os1 0.00039 0.00068 0.00137
Os2 0.00007 0.00012 -0.00115
Os3 0.00012 0.00021 0.00249
Os4 -0.00030 -0.00053 -0.00133
Os5 0.00005 0.00009 0.00018
Os6 -0.00037 -0.00065 -0.00125
Os7 0.00032 0.00056 0.00177
Os8 -0.00016 -0.00028 -0.00205
Os9 -0.00014 -0.00025 -0.00214
Os10 -0.00002 -0.00003 0.00208

Pd1 moved by 0.01299 0.00750 0.00000
Pd1 -0.01317 -0.00835 0.00024
Pd2 0.00027 0.00013 -0.00259
Pd3 0.00541 0.00360 -0.00020
Pd4 0.00874 0.00558 -0.00023
Pd5 -0.00134 -0.00100 -0.00012
Pd6 0.00006 0.00007 0.00298
Os1 0.00036 0.00066 0.00135
Os2 0.00001 0.00011 -0.00110
Os3 0.00013 0.00026 0.00250
Os4 -0.00025 -0.00050 -0.00135
Os5 0.00005 0.00012 0.00022
Os6 -0.00035 -0.00063 -0.00124
Os7 0.00028 0.00053 0.00181
Os8 -0.00016 -0.00031 -0.00209
Os9 -0.00002 -0.00018 -0.00224
Os10 -0.00003 -0.00009 0.00206

Pd1 moved by -0.01299 -0.00750 0.00000
Pd1 0.01388 0.00834 0.00055
Pd2 -0.00020 -0.00003 -0.00267
Pd3 -0.00560 -0.00330 -0.00037
Pd4 -0.00888 -0.00522 -0.00043
Pd5 0.00106 0.00051 -0.00003
Pd6 -0.00014 -0.00020 0.00299
Os1 0.00042 0.00069 0.00138
Os2 0.00013 0.00014 -0.00118
Os3 0.00012 0.00017 0.00248
Os4 -0.00036 -0.00055 -0.00131
Os5 0.00004 0.00006 0.00014
Os6 -0.00040 -0.00067 -0.00127
Os7 0.00037 0.00059 0.00173
Os8 -0.00016 -0.00025 -0.00198
Os9 -0.00026 -0.00032 -0.00209
Os10 -0.00001 0.00003 0.00207

Pd1 moved by 0.00033 0.00058 0.01499
Pd1 -0.00027 -0.00049 -0.13340
Pd2 0.00003 0.00006 -0.00058
Pd3 0.00014 0.00025 0.06149
Pd4 0.00033 0.00058 0.06986
Pd5 -0.00014 -0.00024 -0.00032
Pd6 -0.00004 -0.00007 0.00252
Os1 0.00038 0.00066 0.00132
Os2 0.00009 0.00015 -0.00152
Os3 0.00012 0.00021 0.00238
Os4 -0.00030 -0.00052 -0.00124
Os5 0.00005 0.00009 0.00109
Os6 -0.00039 -0.00068 -0.00101
Os7 0.00033 0.00057 0.00148
Os8 -0.00016 -0.00027 -0.00207
Os9 -0.00015 -0.00026 -0.00289
Os10 -0.00002 -0.00003 0.00290

Pd1 moved by -0.00033 -0.00058 -0.01499
Pd1 0.00061 0.00109 0.13429
Pd2 0.00003 0.00005 -0.00477
Pd3 -0.00017 -0.00030 -0.06542
Pd4 -0.00026 -0.00047 -0.06717
Pd5 -0.00014 -0.00024 0.00013
Pd6 -0.00003 -0.00006 0.00339
Os1 0.00040 0.00070 0.00141
Os2 0.00005 0.00009 -0.00078
Os3 0.00013 0.00022 0.00259
Os4 -0.00031 -0.00054 -0.00141
Os5 0.00005 0.00009 -0.00074
Os6 -0.00036 -0.00062 -0.00148
Os7 0.00032 0.00055 0.00208
Os8 -0.00016 -0.00029 -0.00205
Os9 -0.00014 -0.00025 -0.00134
Os10 -0.00002 -0.00003 0.00127

Pd2 moved by 0.01299 0.00750 0.00000
Pd1 0.00042 0.00038 0.00043
Pd2 -0.02579 -0.01473 -0.00252
Pd3 0.00756 0.00459 0.00035
Pd4 0.00006 0.00008 -0.00065
Pd5 -0.00020 -0.00023 -0.00004
Pd6 0.00008 -0.00005 0.00299
Os1 0.00009 0.00053 0.00138
Os2 0.00019 0.00018 -0.00111
Os3 0.00016 0.00023 0.00240
Os4 -0.00019 -0.00050 -0.00131
Os5 0.00498 0.00284 0.00016
Os6 -0.00026 -0.00062 -0.00122
Os7 0.00034 0.00062 0.00171
Os8 -0.00026 -0.00032 -0.00198
Os9 0.01297 0.00707 -0.00270
Os10 -0.00015 -0.00007 0.00212

Pd2 moved by -0.01299 -0.00750 0.00000
Pd1 -0.00005 0.00022 0.00045
Pd2 0.02572 0.01508 -0.00231
Pd3 -0.00773 -0.00433 0.00033
Pd4 -0.00003 -0.00003 -0.00062
Pd5 -0.00007 -0.00025 -0.00012
Pd6 -0.00015 -0.00008 0.00294
Os1 0.00069 0.00082 0.00137
Os2 -0.00005 0.00005 -0.00118
Os3 0.00008 0.00020 0.00257
Os4 -0.00042 -0.00056 -0.00137
Os5 -0.00485 -0.00271 0.00035
Os6 -0.00048 -0.00069 -0.00126
Os7 0.00031 0.00051 0.00175
Os8 -0.00006 -0.00024 -0.00204
Os9 -0.01300 -0.00800 -0.00289
Os10 0.00012 0.00001 0.00203

Pd2 moved by 0.00033 0.00058 0.01499
Pd1 0.00021 0.00037 0.00256
Pd2 -0.00067 -0.00120 -0.16945
Pd3 0.00023 0.00042 0.06481
Pd4 0.00002 0.00003 -0.00073
Pd5 -0.00015 -0.00027 0.00003
Pd6 -0.00003 -0.00005 0.00296
Os1 0.00037 0.00064 0.00197
Os2 0.00009 0.00015 -0.00112
Os3 0.00010 0.00017 0.00265
Os4 -0.00027 -0.00047 -0.00162
Os5 0.00017 0.00031 0.02269
Os6 -0.00035 -0.00061 -0.00127
Os7 0.00031 0.00055 -0.00129
Os8 -0.00016 -0.00028 0.00152
Os9 0.00016 0.00030 0.07433
Os10 -0.00003 -0.00006 0.00198

Pd2 moved by -0.00033 -0.00058 -0.01499
Pd1 0.00015 0.00026 -0.00163
Pd2 0.00076 0.00135 0.16642
Pd3 -0.00022 -0.00039 -0.06100
Pd4 0.00001 0.00001 -0.00055
Pd5 -0.00013 -0.00022 -0.00020
Pd6 -0.00005 -0.00008 0.00301
Os1 0.00041 0.00071 0.00080
Os2 0.00005 0.00009 -0.00116
Os3 0.00015 0.00025 0.00230
Os4 -0.00034 -0.00059 -0.00102
Os5 -0.00008 -0.00015 -0.02311
Os6 -0.00040 -0.00069 -0.00129
Os7 0.00033 0.00057 0.00490
Os8 -0.00016 -0.00028 -0.00559
Os9 -0.00049 -0.00087 -0.08405
Os10 0.00000 0.00000 0.00217

Pd3 moved by 0.01299 0.00750 0.00000
Pd1 0.00577 0.00362 0.00070
Pd2 0.00778 0.00436 -0.00286
Pd3 -0.01364 -0.00765 -0.00005
Pd4 0.00006 -0.00003 -0.00052
Pd5 -0.00010 -0.00023 -0.00012
Pd6 -0.00041 -0.00033 0.00295
Os1 0.00044 0.00071 0.00138
Os2 -0.00004 0.00004 -0.00117
Os3 0.00023 0.00027 0.00250
Os4 -0.00039 -0.00056 -0.00132
Os5 0.00111 0.00074 0.00014
Os6 -0.00044 -0.00073 -0.00125
Os7 0.00033 0.00055 0.00174
Os8 -0.00021 -0.00029 -0.00199
Os9 -0.00069 -0.00061 -0.00217
Os10 0.00020 0.00015 0.00205

Pd3 moved by -0.01299 -0.00750 0.00000
Pd1 -0.00525 -0.00328 0.00068
Pd2 -0.00752 -0.00456 -0.00295
Pd3 0.01329 0.00821 0.00012
Pd4 -0.00005 0.00010 -0.00073
Pd5 -0.00018 -0.00025 -0.00005
Pd6 0.00034 0.00020 0.00300
Os1 0.00034 0.00065 0.00136
Os2 0.00018 0.00021 -0.00113
Os3 0.00002 0.00016 0.00247
Os4 -0.00022 -0.00049 -0.00133
Os5 -0.00100 -0.00058 0.00022
Os6 -0.00031 -0.00057 -0.00124
Os7 0.00031 0.00057 0.00179
Os8 -0.00011 -0.00027 -0.00208
Os9 0.00040 0.00012 -0.00222
Os10 -0.00024 -0.00021 0.00210

Pd3 moved by 0.00033 0.00058 0.01499
Pd1 0.00039 0.00068 0.06585
Pd2 0.00022 0.00039 0.05826
Pd3 -0.00039 -0.00071 -0.13081
Pd4 0.00002 0.00003 0.00032
Pd5 -0.00017 -0.00029 0.00013
Pd6 -0.00003 -0.00006 0.00280
Os1 0.00039 0.00068 0.00163
Os2 0.00008 0.00013 -0.00132
Os3 0.00011 0.00019 0.00247
Os4 -0.00029 -0.00051 -0.00138
Os5 0.00008 0.00013 0.00090
Os6 -0.00036 -0.00062 -0.00124
Os7 0.00030 0.00051 0.00124
Os8 -0.00016 -0.00028 -0.00173
Os9 -0.00014 -0.00024 0.00070
Os10 -0.00003 -0.00004 0.00219

Pd3 moved by -0.00033 -0.00058 -0.01499
Pd1 0.00000 -0.00002 -0.06105
Pd2 -0.00018 -0.00033 -0.06755
Pd3 0.00039 0.00071 0.13106
Pd4 0.00001 0.00002 -0.00163
Pd5 -0.00011 -0.00019 -0.00029
Pd6 -0.00004 -0.00007 0.00315
Os1 0.00039 0.00068 0.00110
Os2 0.00006 0.00011 -0.00098
Os3 0.00014 0.00024 0.00251
Os4 -0.00032 -0.00055 -0.00128
Os5 0.00002 0.00004 -0.00056
Os6 -0.00039 -0.00068 -0.00125
Os7 0.00035 0.00061 0.00230
Os8 -0.00016 -0.00028 -0.00235
Os9 -0.00015 -0.00026 -0.00514
Os10 -0.00001 -0.00001 0.00196

Pd4 moved by 0.01299 0.00750 0.00000
Pd1 0.00907 0.00558 0.00018
Pd2 0.00008 0.00011 -0.00265
Pd3 0.00005 -0.00007 -0.00003
Pd4 -0.01805 -0.01087 -0.00119
Pd5 0.00878 0.00542 0.00077
Pd6 0.00032 0.00002 0.00291
Os1 0.00049 0.00073 0.00135
Os2 0.00018 0.00016 -0.00115
Os3 -0.00005 0.00013 0.00256
Os4 -0.00034 -0.00056 -0.00140
Os5 -0.00007 0.00002 0.00017
Os6 -0.00048 -0.00070 -0.00122
Os7 0.00038 0.00060 0.00183
Os8 -0.00011 -0.00026 -0.00210
Os9 -0.00004 -0.00019 -0.00210
Os10 -0.00020 -0.00011 0.00209

Pd4 moved by -0.01299 -0.00750 0.00000
Pd1 -0.00855 -0.00523 -0.00004
Pd2 -0.00001 0.00000 -0.00267
Pd3 -0.00006 0.00006 -0.00004
Pd4 0.01811 0.01091 -0.00007
Pd5 -0.00924 -0.00562 -0.00017
Pd6 -0.00039 -0.00016 0.00304
Os1 0.00029 0.00062 0.00139
Os2 -0.00004 0.00009 -0.00114
Os3 0.00029 0.00030 0.00241
Os4 -0.00027 -0.00050 -0.00126
Os5 0.00017 0.00016 0.00019
Os6 -0.00027 -0.00060 -0.00127
Os7 0.00026 0.00052 0.00171
Os8 -0.00021 -0.00030 -0.00198
Os9 -0.00024 -0.00032 -0.00217
Os10 0.00017 0.00005 0.00207

Pd4 moved by 0.00033 0.00058 0.01499
Pd1 0.00045 0.00080 0.06699
Pd2 0.00002 0.00004 -0.00274
Pd3 0.00005 0.00009 0.00097
Pd4 -0.00078 -0.00139 -0.13888
Pd5 0.00031 0.00055 0.06836
Pd6 0.00001 0.00001 0.00550
Os1 0.00039 0.00068 0.00159
Os2 0.00007 0.00012 -0.00019
Os3 0.00011 0.00020 0.00257
Os4 -0.00031 -0.00053 -0.00180
Os5 0.00004 0.00008 -0.00011
Os6 -0.00038 -0.00066 -0.00124
Os7 0.00033 0.00057 0.00175
Os8 -0.00016 -0.00027 -0.00204
Os9 -0.00015 -0.00026 -0.00163
Os10 -0.00002 -0.00003 0.00092

Pd4 moved by -0.00033 -0.00058 -0.01499
Pd1 -0.00012 -0.00023 -0.07004
Pd2 0.00004 0.00007 -0.00257
Pd3 -0.00006 -0.00011 -0.00098
Pd4 0.00080 0.00142 0.13758
Pd5 -0.00055 -0.00097 -0.06456
Pd6 -0.00008 -0.00014 0.00047
Os1 0.00039 0.00067 0.00115
Os2 0.00007 0.00012 -0.00210
Os3 0.00013 0.00023 0.00242
Os4 -0.00030 -0.00052 -0.00088
Os5 0.00006 0.00010 0.00048
Os6 -0.00037 -0.00064 -0.00124
Os7 0.00031 0.00054 0.00178
Os8 -0.00017 -0.00029 -0.00205
Os9 -0.00014 -0.00024 -0.00265
Os10 -0.00002 -0.00003 0.00318

Pd5 moved by 0.01299 0.00750 0.00000
Pd1 -0.00102 -0.00043 0.00051
Pd2 -0.00003 0.00007 -0.00268
Pd3 0.00003 0.00000 -0.00009
Pd4 0.00912 0.00539 -0.00060
Pd5 -0.01410 -0.00838 -0.00050
Pd6 0.00564 0.00324 0.00339
Os1 0.00029 0.00057 0.00138
Os2 -0.00007 0.00004 -0.00115
Os3 0.00034 0.00030 0.00242
Os4 -0.00038 -0.00054 -0.00127
Os5 0.00006 0.00006 0.00018
Os6 -0.00033 -0.00059 -0.00128
Os7 0.00040 0.00057 0.00172
Os8 -0.00015 -0.00021 -0.00198
Os9 -0.00016 -0.00028 -0.00213
Os10 0.00037 0.00020 0.00209

Pd5 moved by -0.01299 -0.00750 0.00000
Pd1 0.00138 0.00107 0.00039
Pd2 0.00010 0.00005 -0.00263
Pd3 -0.00005 -0.00003 0.00002
Pd4 -0.00891 -0.00565 -0.00127
Pd5 0.01347 0.00852 0.00049
Pd6 -0.00555 -0.00368 0.00300
Os1 0.00049 0.00078 0.00135
Os2 0.00023 0.00018 -0.00110
Os3 -0.00010 0.00013 0.00256
Os4 -0.00022 -0.00052 -0.00140
Os5 0.00003 0.00011 0.00020
Os6 -0.00042 -0.00071 -0.00121
Os7 0.00025 0.00055 0.00182
Os8 -0.00017 -0.00035 -0.00211
Os9 -0.00012 -0.00022 -0.00215
Os10 -0.00041 -0.00025 0.00206

Pd5 moved by 0.00033 0.00058 0.01499
Pd1 0.00013 0.00022 0.00026
Pd2 0.00005 0.00009 -0.00254
Pd3 -0.00003 -0.00005 0.00019
Pd4 0.00049 0.00087 0.06384
Pd5 -0.00077 -0.00137 -0.13062
Pd6 0.00015 0.00027 0.06458
Os1 0.00040 0.00069 0.00134
Os2 0.00005 0.00008 -0.00087
Os3 0.00013 0.00023 0.00272
Os4 -0.00028 -0.00048 -0.00170
Os5 0.00004 0.00007 0.00026
Os6 -0.00037 -0.00065 -0.00104
Os7 0.00030 0.00053 0.00169
Os8 -0.00016 -0.00028 -0.00207
Os9 -0.00013 -0.00022 -0.00234
Os10 0.00000 0.00000 0.00631

Pd5 moved by -0.00033 -0.00058 -0.01499
Pd1 0.00024 0.00041 0.00071
Pd2 0.00001 0.00001 -0.00277
Pd3 0.00002 0.00003 -0.00023
Pd4 -0.00052 -0.00091 -0.06907
Pd5 0.00051 0.00092 0.13042
Pd6 -0.00020 -0.00035 -0.05483
Os1 0.00038 0.00066 0.00142
Os2 0.00009 0.00016 -0.00141
Os3 0.00011 0.00020 0.00226
Os4 -0.00033 -0.00057 -0.00098
Os5 0.00006 0.00011 0.00011
Os6 -0.00038 -0.00066 -0.00146
Os7 0.00034 0.00059 0.00185
Os8 -0.00016 -0.00028 -0.00202
Os9 -0.00016 -0.00028 -0.00195
Os10 -0.00003 -0.00005 -0.00204

Pd6 moved by 0.01299 0.00750 0.00000
Pd1 0.00028 0.00045 0.00045
Pd2 0.00015 0.00008 -0.00265
Pd3 -0.00038 -0.00028 -0.00001
Pd4 0.00037 0.00010 -0.00060
Pd5 0.00538 0.00334 -0.00027
Pd6 -0.02172 -0.01308 0.00257
Os1 0.00035 0.00070 0.00141
Os2 0.00656 0.00388 -0.00122
Os3 -0.00012 0.00007 0.00248
Os4 -0.00011 -0.00041 -0.00132
Os5 -0.00015 -0.00005 0.00026
Os6 -0.00044 -0.00070 -0.00124
Os7 0.00015 0.00046 0.00173
Os8 0.00004 -0.00020 -0.00209
Os9 -0.00001 -0.00010 -0.00216
Os10 0.00965 0.00572 0.00264

Pd6 moved by -0.01299 -0.00750 0.00000
Pd1 0.00008 0.00018 0.00048
Pd2 -0.00008 0.00004 -0.00267
Pd3 0.00037 0.00025 -0.00006
Pd4 -0.00034 -0.00008 -0.00072
Pd5 -0.00580 -0.00358 -0.00036
Pd6 0.02198 0.01236 0.00273
Os1 0.00042 0.00066 0.00131
Os2 -0.00644 -0.00361 -0.00112
Os3 0.00038 0.00034 0.00245
Os4 -0.00050 -0.00065 -0.00129
Os5 0.00025 0.00023 0.00010
Os6 -0.00031 -0.00061 -0.00125
Os7 0.00050 0.00066 0.00182
Os8 -0.00036 -0.00036 -0.00201
Os9 -0.00028 -0.00041 -0.00211
Os10 -0.00989 -0.00542 0.00271

Pd6 moved by 0.00033 0.00058 0.01499
Pd1 0.00018 0.00031 0.00003
Pd2 0.00005 0.00008 -0.00268
Pd3 -0.00003 -0.00005 -0.00020
Pd4 -0.00002 -0.00003 0.00188
Pd5 0.00011 0.00020 0.05776
Pd6 -0.00065 -0.00116 -0.15815
Os1 0.00039 0.00068 0.00135
Os2 0.00024 0.00043 0.02255
Os3 0.00011 0.00019 0.00556
Os4 -0.00033 -0.00058 -0.00413
Os5 0.00007 0.00013 0.00011
Os6 -0.00038 -0.00066 -0.00081
Os7 0.00038 0.00066 0.00156
Os8 -0.00019 -0.00032 -0.00185
Os9 -0.00017 -0.00030 -0.00202
Os10 0.00023 0.00041 0.07904

Pd6 moved by -0.00033 -0.00058 -0.01499
Pd1 0.00018 0.00031 0.00090
Pd2 0.00002 0.00003 -0.00264
Pd3 0.00002 0.00004 0.00014
Pd4 0.00005 0.00008 -0.00316
Pd5 -0.00041 -0.00072 -0.06164
Pd6 0.00055 0.00099 0.16181
Os1 0.00039 0.00067 0.00145
Os2 -0.00010 -0.00017 -0.02409
Os3 0.00013 0.00023 -0.00058
Os4 -0.00027 -0.00048 0.00139
Os5 0.00003 0.00004 0.00026
Os6 -0.00037 -0.00064 -0.00171
Os7 0.00026 0.00045 0.00195
Os8 -0.00013 -0.00023 -0.00223
Os9 -0.00012 -0.00020 -0.00227
Os10 -0.00022 -0.00040 -0.06961

Os1 moved by 0.01299 0.00750 0.00000
Pd1 0.00015 0.00030 0.00045
Pd2 -0.00026 -0.00009 -0.00266
Pd3 0.00004 0.00002 -0.00003
Pd4 0.00011 0.00007 -0.00063
Pd5 -0.00024 -0.00035 -0.00007
Pd6 -0.00008 -0.00005 0.00300
Os1 -0.12922 -0.07382 0.00129
Os2 -0.00279 -0.00161 -0.00093
Os3 -0.00146 -0.00062 0.00262
Os4 0.06456 0.03682 -0.00323
Os5 0.00079 0.00045 0.00037
Os6 0.06661 0.03765 0.00093
Os7 -0.00008 0.00045 0.00144
Os8 -0.00068 -0.00053 -0.00221
Os9 -0.00056 -0.00052 -0.00222
Os10 0.00312 0.00181 0.00190

Os1 moved by -0.01299 -0.00750 0.00000
Pd1 0.00021 0.00033 0.00049
Pd2 0.00034 0.00020 -0.00262
Pd3 -0.00006 -0.00004 -0.00003
Pd4 -0.00008 -0.00003 -0.00063
Pd5 -0.00004 -0.00013 -0.00010
Pd6 0.00000 -0.00009 0.00299
Os1 0.12998 0.07514 0.00114
Os2 0.00293 0.00184 -0.00136
Os3 0.00154 0.00135 0.00261
Os4 -0.06502 -0.03811 -0.00266
Os5 -0.00069 -0.00026 0.00037
Os6 -0.06709 -0.03938 0.00054
Os7 0.00052 0.00104 0.00145
Os8 0.00035 -0.00002 -0.00198
Os9 0.00027 0.00002 -0.00232
Os10 -0.00315 -0.00186 0.00211

Os1 moved by 0.00033 0.00058 0.01499
Pd1 0.00017 0.00029 0.00042
Pd2 0.00003 0.00005 -0.00207
Pd3 0.00000 0.00000 0.00023
Pd4 0.00000 0.00000 -0.00041
Pd5 -0.00013 -0.00023 -0.00013
Pd6 -0.00001 -0.00002 0.00295
Os1 -0.00286 -0.00503 -0.28595
Os2 -0.00003 -0.00005 0.02005
Os3 0.00010 0.00018 0.01630
Os4 0.00111 0.00195 0.10945
Os5 0.00003 0.00006 -0.00639
Os6 0.00152 0.00266 0.12009
Os7 0.00038 0.00066 0.01586
Os8 -0.00025 -0.00043 0.01985
Os9 -0.00016 -0.00028 -0.00389
Os10 0.00010 0.00017 -0.00636

Os1 moved by -0.00033 -0.00058 -0.01499
Pd1 0.00019 0.00033 0.00051
Pd2 0.00004 0.00007 -0.00324
Pd3 -0.00001 -0.00002 -0.00031
Pd4 0.00002 0.00004 -0.00085
Pd5 -0.00014 -0.00024 -0.00004
Pd6 -0.00007 -0.00012 0.00305
Os1 0.00363 0.00635 0.28857
Os2 0.00018 0.00030 -0.02242
Os3 0.00014 0.00024 -0.01136
Os4 -0.00184 -0.00322 -0.12352
Os5 0.00006 0.00011 0.00673
Os6 -0.00212 -0.00369 -0.11085
Os7 0.00024 0.00042 -0.01257
Os8 -0.00006 -0.00011 -0.02384
Os9 -0.00012 -0.00021 -0.00035
Os10 -0.00014 -0.00024 0.01048

Os2 moved by 0.01299 0.00750 0.00000
Pd1 0.00012 0.00030 0.00049
Pd2 0.00016 0.00012 -0.00262
Pd3 -0.00011 -0.00009 -0.00002
Pd4 0.00013 0.00006 -0.00062
Pd5 -0.00029 -0.00031 -0.00013
Pd6 0.00646 0.00369 0.00312
Os1 -0.00246 -0.00105 0.00126
Os2 -0.14059 -0.08114 -0.00150
Os3 0.06860 0.04015 0.00488
Os4 0.00233 0.00075 -0.00188
Os5 -0.00095 -0.00050 0.00030
Os6 0.00015 -0.00044 -0.00089
Os7 -0.00208 -0.00081 0.00158
Os8 0.00105 0.00043 -0.00213
Os9 0.00118 0.00056 -0.00223
Os10 0.06634 0.03829 0.00039

Os2 moved by -0.01299 -0.00750 0.00000
Pd1 0.00024 0.00033 0.00043
Pd2 -0.00009 -0.00001 -0.00267
Pd3 0.00010 0.00007 -0.00006
Pd4 -0.00010 -0.00001 -0.00061
Pd5 0.00001 -0.00017 -0.00006
Pd6 -0.00654 -0.00380 0.00310
Os1 0.00324 0.00240 0.00136
Os2 0.14084 0.08117 -0.00115
Os3 -0.06859 -0.03932 0.00500
Os4 -0.00277 -0.00208 -0.00211
Os5 0.00104 0.00069 0.00027
Os6 -0.00089 -0.00088 -0.00090
Os7 0.00274 0.00190 0.00148
Os8 -0.00137 -0.00096 -0.00197
Os9 -0.00146 -0.00107 -0.00220
Os10 -0.06641 -0.03827 0.00009

Os2 moved by 0.00033 0.00058 0.01499
Pd1 0.00020 0.00035 0.00008
Pd2 0.00006 0.00010 -0.00265
Pd3 -0.00002 -0.00003 -0.00021
Pd4 0.00001 0.00002 0.00034
Pd5 -0.00016 -0.00027 0.00020
Pd6 0.00010 0.00018 0.02624
Os1 0.00044 0.00077 0.02266
Os2 -0.00361 -0.00634 -0.33718
Os3 0.00180 0.00314 0.12649
Os4 -0.00024 -0.00042 0.01301
Os5 -0.00003 -0.00005 0.00047
Os6 -0.00036 -0.00062 -0.00812
Os7 0.00029 0.00050 -0.00161
Os8 -0.00011 -0.00019 0.00078
Os9 -0.00010 -0.00017 -0.00299
Os10 0.00173 0.00303 0.16251

Os2 moved by -0.00033 -0.00058 -0.01499
Pd1 0.00016 0.00027 0.00083
Pd2 0.00001 0.00002 -0.00268
Pd3 0.00001 0.00002 0.00013
Pd4 0.00001 0.00002 -0.00156
Pd5 -0.00012 -0.00021 -0.00035
Pd6 -0.00018 -0.00031 -0.02040
Os1 0.00035 0.00059 -0.01977
Os2 0.00374 0.00655 0.33785
Os3 -0.00141 -0.00246 -0.10958
Os4 -0.00038 -0.00066 -0.01647
Os5 0.00014 0.00025 -0.00018
Os6 -0.00041 -0.00070 0.00580
Os7 0.00037 0.00064 0.00504
Os8 -0.00021 -0.00037 -0.00485
Os9 -0.00020 -0.00035 -0.00118
Os10 -0.00188 -0.00329 -0.17262

Os3 moved by 0.01299 0.00750 0.00000
Pd1 0.00018 0.00036 0.00046
Pd2 0.00008 0.00008 -0.00270
Pd3 0.00010 0.00004 -0.00006
Pd4 -0.00016 -0.00006 -0.00064
Pd5 0.00009 -0.00016 -0.00009
Pd6 -0.00029 -0.00020 0.00296
Os1 -0.00117 -0.00018 0.00123
Os2 0.06878 0.03968 -0.00318
Os3 -0.12253 -0.07060 0.00289
Os4 0.05638 0.03203 0.00023
Os5 0.00121 0.00075 0.00018
Os6 -0.00086 -0.00090 -0.00132
Os7 0.00316 0.00219 0.00185
Os8 -0.00131 -0.00091 -0.00206
Os9 -0.00130 -0.00089 -0.00206
Os10 -0.00234 -0.00123 0.00231

Os3 moved by -0.01299 -0.00750 0.00000
Pd1 0.00017 0.00027 0.00048
Pd2 -0.00001 0.00004 -0.00262
Pd3 -0.00011 -0.00007 -0.00001
Pd4 0.00018 0.00011 -0.00063
Pd5 -0.00036 -0.00033 -0.00010
Pd6 0.00021 0.00007 0.00297
Os1 0.00182 0.00179 0.00114
Os2 -0.06843 -0.03980 -0.00267
Os3 0.12277 0.07098 0.00279
Os4 -0.05683 -0.03330 -0.00004
Os5 -0.00110 -0.00059 0.00021
Os6 0.00011 -0.00041 -0.00096
Os7 -0.00251 -0.00109 0.00168
Os8 0.00098 0.00040 -0.00212
Os9 0.00101 0.00039 -0.00222
Os10 0.00210 0.00154 0.00209

Os3 moved by 0.00033 0.00058 0.01499
Pd1 0.00019 0.00032 0.00035
Pd2 -0.00001 -0.00002 -0.00249
Pd3 0.00001 0.00001 -0.00007
Pd4 0.00005 0.00009 -0.00055
Pd5 -0.00018 -0.00030 0.00015
Pd6 -0.00004 -0.00006 0.00607
Os1 0.00035 0.00061 0.01515
Os2 0.00170 0.00297 0.11087
Os3 -0.00296 -0.00518 -0.26579
Os4 0.00132 0.00232 0.10377
Os5 0.00006 0.00011 0.00283
Os6 -0.00046 -0.00079 0.02097
Os7 0.00033 0.00058 -0.00578
Os8 -0.00020 -0.00034 -0.00506
Os9 -0.00013 -0.00022 -0.00327
Os10 -0.00005 -0.00009 0.02284

Os3 moved by -0.00033 -0.00058 -0.01499
Pd1 0.00017 0.00030 0.00056
Pd2 0.00008 0.00014 -0.00284
Pd3 -0.00002 -0.00003 -0.00002
Pd4 -0.00003 -0.00005 -0.00069
Pd5 -0.00010 -0.00017 -0.00032
Pd6 -0.00004 -0.00007 -0.00007
Os1 0.00043 0.00074 -0.01251
Os2 -0.00173 -0.00302 -0.12520
Os3 0.00323 0.00565 0.27314
Os4 -0.00181 -0.00315 -0.09682
Os5 0.00004 0.00007 -0.00240
Os6 -0.00030 -0.00052 -0.02307
Os7 0.00032 0.00056 0.00923
Os8 -0.00013 -0.00022 0.00084
Os9 -0.00017 -0.00029 -0.00099
Os10 0.00004 0.00007 -0.01884

Os4 moved by 0.01299 0.00750 0.00000
Pd1 0.00024 0.00034 0.00047
Pd2 0.00016 0.00009 -0.00258
Pd3 -0.00009 -0.00004 -0.00001
Pd4 -0.00002 -0.00001 -0.00064
Pd5 -0.00022 -0.00026 -0.00003
Pd6 0.00015 0.00005 0.00288
Os1 0.06515 0.03819 0.00256
Os2 0.00271 0.00138 -0.00112
Os3 0.05669 0.03293 0.00118
Os4 -0.11895 -0.06843 -0.00149
Os5 -0.00234 -0.00128 0.00029
Os6 -0.00071 -0.00120 -0.00087
Os7 -0.00486 -0.00268 0.00160
Os8 0.00259 0.00133 -0.00207
Os9 0.00252 0.00135 -0.00235
Os10 -0.00302 -0.00178 0.00216

Os4 moved by -0.01299 -0.00750 0.00000
Pd1 0.00013 0.00029 0.00046
Pd2 -0.00008 0.00003 -0.00268
Pd3 0.00008 0.00002 -0.00006
Pd4 0.00004 0.00005 -0.00064
Pd5 -0.00005 -0.00023 -0.00013
Pd6 -0.00023 -0.00019 0.00300
Os1 -0.06443 -0.03674 0.00317
Os2 -0.00240 -0.00145 -0.00113
Os3 -0.05652 -0.03240 0.00076
Os4 0.11810 0.06783 -0.00137
Os5 0.00245 0.00143 0.00023
Os6 0.00015 -0.00048 -0.00115
Os7 0.00553 0.00381 0.00137
Os8 -0.00293 -0.00186 -0.00183
Os9 -0.00283 -0.00183 -0.00218
Os10 0.00300 0.00171 0.00217

Os4 moved by 0.00033 0.00058 0.01499
Pd1 0.00017 0.00029 0.00055
Pd2 0.00005 0.00009 -0.00296
Pd3 -0.00001 -0.00001 -0.00009
Pd4 -0.00003 -0.00005 -0.00109
Pd5 -0.00010 -0.00018 -0.00044
Pd6 -0.00004 -0.00008 0.00022
Os1 0.00194 0.00339 0.12360
Os2 0.00020 0.00035 0.01380
Os3 0.00158 0.00276 0.09781
Os4 -0.00335 -0.00587 -0.27825
Os5 0.00004 0.00007 -0.00322
Os6 -0.00041 -0.00071 0.01284
Os7 0.00026 0.00045 0.02514
Os8 -0.00005 -0.00009 -0.00963
Os9 -0.00011 -0.00020 0.00154
Os10 -0.00013 -0.00023 0.02016

Os4 moved by -0.00033 -0.00058 -0.01499
Pd1 0.00019 0.00034 0.00038
Pd2 0.00001 0.00002 -0.00236
Pd3 -0.00001 -0.00001 0.00002
Pd4 0.00005 0.00009 -0.00017
Pd5 -0.00018 -0.00031 0.00029
Pd6 -0.00003 -0.00005 0.00574
Os1 -0.00103 -0.00180 -0.10935
Os2 -0.00006 -0.00011 -0.01563
Os3 -0.00146 -0.00255 -0.10278
Os4 0.00274 0.00480 0.27396
Os5 0.00006 0.00010 0.00350
Os6 -0.00034 -0.00060 -0.01531
Os7 0.00038 0.00065 -0.02160
Os8 -0.00027 -0.00046 0.00558
Os9 -0.00017 -0.00030 -0.00576
Os10 0.00011 0.00019 -0.01650

Os5 moved by 0.01299 0.00750 0.00000
Pd1 0.00018 0.00034 0.00045
Pd2 0.00496 0.00281 -0.00280
Pd3 0.00105 0.00065 -0.00004
Pd4 -0.00010 -0.00005 -0.00064
Pd5 -0.00013 -0.00026 -0.00011
Pd6 -0.00023 -0.00020 0.00302
Os1 0.00112 0.00104 0.00098
Os2 -0.00092 -0.00049 -0.00135
Os3 0.00127 0.00087 0.00245
Os4 -0.00270 -0.00186 -0.00100
Os5 -0.13916 -0.08009 0.00025
Os6 -0.00329 -0.00243 -0.00123
Os7 0.00252 0.00195 0.00253
Os8 0.06814 0.03903 -0.00449
Os9 0.06581 0.03776 -0.00023
Os10 0.00147 0.00092 0.00220

Os5 moved by -0.01299 -0.00750 0.00000
Pd1 0.00017 0.00029 0.00046
Pd2 -0.00487 -0.00274 -0.00280
Pd3 -0.00106 -0.00066 -0.00003
Pd4 0.00013 0.00009 -0.00062
Pd5 -0.00016 -0.00022 -0.00006
Pd6 0.00016 0.00007 0.00291
Os1 -0.00035 0.00033 0.00108
Os2 0.00107 0.00071 -0.00114
Os3 -0.00102 -0.00047 0.00252
Os4 0.00208 0.00084 -0.00119
Os5 0.13913 0.08047 0.00047
Os6 0.00254 0.00112 -0.00114
Os7 -0.00206 -0.00054 0.00231
Os8 -0.06821 -0.03999 -0.00445
Os9 -0.06605 -0.03834 -0.00042
Os10 -0.00152 -0.00096 0.00211

Os5 moved by 0.00033 0.00058 0.01499
Pd1 0.00020 0.00035 0.00134
Pd2 0.00010 0.00018 0.02033
Pd3 0.00000 0.00000 0.00068
Pd4 0.00001 0.00001 -0.00091
Pd5 -0.00014 -0.00025 -0.00002
Pd6 0.00000 0.00001 0.00292
Os1 0.00041 0.00071 -0.00522
Os2 0.00005 0.00008 -0.00077
Os3 0.00015 0.00025 0.00507
Os4 -0.00035 -0.00061 -0.00465
Os5 -0.00354 -0.00622 -0.33505
Os6 -0.00031 -0.00053 0.01975
Os7 0.00040 0.00070 0.01694
Os8 0.00136 0.00238 0.11010
Os9 0.00168 0.00294 0.16852
Os10 -0.00001 -0.00001 0.00098

Os5 moved by -0.00033 -0.00058 -0.01499
Pd1 0.00016 0.00027 -0.00047
Pd2 -0.00003 -0.00006 -0.02547
Pd3 -0.00001 -0.00002 -0.00079
Pd4 0.00002 0.00003 -0.00033
Pd5 -0.00013 -0.00023 -0.00017
Pd6 -0.00008 -0.00014 0.00307
Os1 0.00038 0.00066 0.00790
Os2 0.00008 0.00014 -0.00141
Os3 0.00011 0.00018 -0.00016
Os4 -0.00027 -0.00047 0.00207
Os5 0.00366 0.00642 0.33287
Os6 -0.00045 -0.00078 -0.02250
Os7 0.00025 0.00043 -0.01261
Os8 -0.00182 -0.00318 -0.12616
Os9 -0.00186 -0.00325 -0.15889
Os10 -0.00002 -0.00003 0.00307

Os6 moved by 0.01299 0.00750 0.00000
Pd1 0.00021 0.00033 0.00044
Pd2 0.00014 0.00009 -0.00265
Pd3 -0.00007 -0.00009 0.00000
Pd4 -0.00009 -0.00003 -0.00065
Pd5 -0.00010 -0.00018 -0.00008
Pd6 -0.00011 -0.00011 0.00295
Os1 0.06711 0.03940 -0.00040
Os2 0.00059 0.00034 -0.00131
Os3 -0.00035 -0.00003 0.00243
Os4 -0.00063 -0.00108 -0.00105
Os5 -0.00287 -0.00169 0.00044
Os6 -0.12910 -0.07456 -0.00098
Os7 0.06412 0.03756 0.00309
Os8 -0.00144 -0.00131 -0.00220
Os9 0.00298 0.00162 -0.00223
Os10 -0.00039 -0.00025 0.00221

Os6 moved by -0.01299 -0.00750 0.00000
Pd1 0.00015 0.00030 0.00049
Pd2 -0.00007 0.00003 -0.00272
Pd3 0.00006 0.00007 -0.00007
Pd4 0.00012 0.00007 -0.00063
Pd5 -0.00018 -0.00030 -0.00008
Pd6 0.00003 -0.00002 0.00296
Os1 -0.06659 -0.03763 -0.00081
Os2 -0.00044 -0.00011 -0.00135
Os3 0.00060 0.00046 0.00266
Os4 0.00023 -0.00035 -0.00098
Os5 0.00298 0.00187 -0.00007
Os6 0.12838 0.07329 -0.00118
Os7 -0.06363 -0.03621 0.00365
Os8 0.00128 0.00046 -0.00215
Os9 -0.00327 -0.00212 -0.00190
Os10 0.00036 0.00020 0.00219

Os6 moved by 0.00033 0.00058 0.01499
Pd1 0.00019 0.00033 0.00069
Pd2 0.00005 0.00008 -0.00266
Pd3 -0.00001 -0.00002 -0.00004
Pd4 0.00002 0.00004 -0.00064
Pd5 -0.00016 -0.00027 0.00013
Pd6 -0.00004 -0.00007 0.00341
Os1 0.00213 0.00371 0.11098
Os2 0.00009 0.00015 -0.00807
Os3 0.00000 0.00001 0.02445
Os4 -0.00022 -0.00038 0.01285
Os5 -0.00005 -0.00009 0.02136
Os6 -0.00357 -0.00626 -0.28636
Os7 0.00183 0.00320 0.12183
Os8 -0.00017 -0.00030 0.01213
Os9 -0.00002 -0.00004 -0.01069
Os10 -0.00006 -0.00011 0.00063

Os6 moved by -0.00033 -0.00058 -0.01499
Pd1 0.00017 0.00029 0.00023
Pd2 0.00002 0.00003 -0.00269
Pd3 0.00000 0.00000 -0.00005
Pd4 0.00000 0.00000 -0.00063
Pd5 -0.00012 -0.00020 -0.00030
Pd6 -0.00004 -0.00007 0.00252
Os1 -0.00150 -0.00263 -0.11996
Os2 0.00006 0.00010 0.00584
Os3 0.00023 0.00040 -0.01959
Os4 -0.00036 -0.00063 -0.01528
Os5 0.00015 0.00025 -0.02092
Os6 0.00284 0.00499 0.28406
Os7 -0.00107 -0.00188 -0.10698
Os8 -0.00014 -0.00025 -0.01620
Os9 -0.00026 -0.00045 0.00648
Os10 0.00002 0.00004 0.00348

Os7 moved by 0.01299 0.00750 0.00000
Pd1 0.00014 0.00028 0.00048
Pd2 0.00005 0.00012 -0.00264
Pd3 0.00000 -0.00003 -0.00008
Pd4 0.00007 0.00006 -0.00062
Pd5 -0.00006 -0.00023 -0.00011
Pd6 -0.00022 -0.00016 0.00305
Os1 0.00000 0.00057 0.00128
Os2 -0.00234 -0.00122 -0.00118
Os3 0.00296 0.00184 0.00227
Os4 -0.00552 -0.00378 -0.00092
Os5 0.00226 0.00150 0.00019
Os6 0.06353 0.03619 -0.00303
Os7 -0.11760 -0.06743 0.00176
Os8 0.05700 0.03260 -0.00030
Os9 -0.00303 -0.00190 -0.00222
Os10 0.00276 0.00159 0.00207

Os7 moved by -0.01299 -0.00750 0.00000
Pd1 0.00023 0.00034 0.00045
Pd2 0.00002 0.00001 -0.00261
Pd3 -0.00001 0.00000 0.00001
Pd4 -0.00005 -0.00002 -0.00065
Pd5 -0.00021 -0.00025 -0.00004
Pd6 0.00013 0.00003 0.00283
Os1 0.00059 0.00115 0.00101
Os2 0.00248 0.00149 -0.00125
Os3 -0.00271 -0.00143 0.00250
Os4 0.00487 0.00272 -0.00119
Os5 -0.00233 -0.00100 0.00012
Os6 -0.06423 -0.03758 -0.00242
Os7 0.11849 0.06810 0.00192
Os8 -0.05723 -0.03327 -0.00074
Os9 0.00273 0.00140 -0.00224
Os10 -0.00277 -0.00168 0.00232

Os7 moved by 0.00033 0.00058 0.01499
Pd1 0.00020 0.00035 0.00016
Pd2 0.00002 0.00003 -0.00576
Pd3 -0.00002 -0.00004 -0.00058
Pd4 0.00005 0.00008 -0.00066
Pd5 -0.00017 -0.00029 -0.00017
Pd6 -0.00007 -0.00011 0.00278
Os1 0.00038 0.00066 0.01559
Os2 0.00004 0.00006 -0.00443
Os3 0.00024 0.00042 -0.00504
Os4 -0.00037 -0.00064 0.02202
Os5 0.00017 0.00030 0.01469
Os6 0.00102 0.00179 0.10744
Os7 -0.00271 -0.00477 -0.27306
Os8 0.00144 0.00252 0.10424
Os9 -0.00027 -0.00046 0.01718
Os10 0.00005 0.00008 0.00559

Os7 moved by -0.00033 -0.00058 -0.01499
Pd1 0.00016 0.00028 0.00076
Pd2 0.00004 0.00007 0.00043
Pd3 0.00001 0.00001 0.00049
Pd4 -0.00002 -0.00004 -0.00061
Pd5 -0.00011 -0.00019 0.00000
Pd6 -0.00001 -0.00001 0.00316
Os1 0.00041 0.00070 -0.01285
Os2 0.00010 0.00018 0.00222
Os3 0.00000 0.00000 0.00998
Os4 -0.00023 -0.00040 -0.02472
Os5 -0.00007 -0.00012 -0.01484
Os6 -0.00191 -0.00333 -0.12135
Os7 0.00336 0.00589 0.27797
Os8 -0.00163 -0.00285 -0.09822
Os9 -0.00003 -0.00005 -0.02092
Os10 -0.00008 -0.00014 -0.00148

Os8 moved by 0.01299 0.00750 0.00000
Pd1 0.00018 0.00028 0.00048
Pd2 -0.00007 0.00002 -0.00265
Pd3 -0.00006 -0.00002 -0.00003
Pd4 0.00006 0.00004 -0.00063
Pd5 -0.00013 -0.00017 -0.00009
Pd6 0.00016 0.00001 0.00292
Os1 -0.00013 0.00042 0.00114
Os2 0.00128 0.00082 -0.00111
Os3 -0.00101 -0.00047 0.00252
Os4 0.00246 0.00108 -0.00127
Os5 0.06812 0.03979 0.00168
Os6 -0.00167 -0.00166 -0.00102
Os7 0.05736 0.03362 0.00047
Os8 -0.12322 -0.07131 -0.00235
Os9 -0.00204 -0.00174 -0.00219
Os10 -0.00129 -0.00072 0.00213

Os8 moved by -0.01299 -0.00750 0.00000
Pd1 0.00018 0.00034 0.00046
Pd2 0.00014 0.00011 -0.00265
Pd3 0.00004 0.00000 -0.00003
Pd4 -0.00004 0.00000 -0.00064
Pd5 -0.00015 -0.00030 -0.00008
Pd6 -0.00024 -0.00015 0.00303
Os1 0.00092 0.00093 0.00143
Os2 -0.00115 -0.00057 -0.00118
Os3 0.00128 0.00085 0.00253
Os4 -0.00307 -0.00211 -0.00140
Os5 -0.06824 -0.03925 0.00221
Os6 0.00105 0.00011 -0.00109
Os7 -0.05687 -0.03226 0.00017
Os8 0.12291 0.07079 -0.00241
Os9 0.00197 0.00085 -0.00236
Os10 0.00126 0.00066 0.00202

Os8 moved by 0.00033 0.00058 0.01499
Pd1 0.00015 0.00026 0.00046
Pd2 0.00005 0.00009 0.00087
Pd3 0.00002 0.00003 0.00025
Pd4 -0.00002 -0.00004 -0.00062
Pd5 -0.00010 -0.00017 -0.00012
Pd6 -0.00006 -0.00010 0.00317
Os1 0.00031 0.00055 0.02302
Os2 0.00005 0.00009 0.00163
Os3 0.00011 0.00019 -0.00039
Os4 -0.00031 -0.00054 -0.00888
Os5 0.00186 0.00325 0.12429
Os6 -0.00043 -0.00073 0.01297
Os7 0.00184 0.00321 0.09810
Os8 -0.00329 -0.00576 -0.27368
Os9 -0.00021 -0.00036 0.01805
Os10 0.00001 0.00002 0.00088

Os8 moved by -0.00033 -0.00058 -0.01499
Pd1 0.00021 0.00037 0.00047
Pd2 0.00002 0.00003 -0.00622
Pd3 -0.00003 -0.00005 -0.00036
Pd4 0.00005 0.00008 -0.00064
Pd5 -0.00018 -0.00031 -0.00005
Pd6 -0.00002 -0.00004 0.00279
Os1 0.00047 0.00082 -0.02066
Os2 0.00008 0.00014 -0.00401
Os3 0.00014 0.00024 0.00551
Os4 -0.00031 -0.00053 0.00630
Os5 -0.00159 -0.00279 -0.11197
Os6 -0.00032 -0.00056 -0.01537
Os7 -0.00132 -0.00231 -0.10435
Os8 0.00294 0.00516 0.26747
Os9 -0.00010 -0.00018 -0.02218
Os10 -0.00004 -0.00007 0.00328

Os9 moved by 0.01299 0.00750 0.00000
Pd1 0.00030 0.00039 0.00046
Pd2 0.01293 0.00776 -0.00236
Pd3 -0.00055 -0.00037 0.00003
Pd4 0.00012 0.00008 -0.00065
Pd5 -0.00016 -0.00028 -0.00005
Pd6 0.00009 0.00009 0.00290
Os1 -0.00003 0.00041 0.00118
Os2 0.00140 0.00093 -0.00118
Os3 -0.00103 -0.00043 0.00257
Os4 0.00237 0.00108 -0.00128
Os5 0.06618 0.03783 -0.00081
Os6 0.00275 0.00121 -0.00116
Os7 -0.00256 -0.00110 0.00204
Os8 -0.00207 -0.00174 -0.00261
Os9 -0.07798 -0.04471 -0.00120
Os10 -0.00176 -0.00117 0.00213

Os9 moved by -0.01299 -0.00750 0.00000
Pd1 0.00006 0.00025 0.00048
Pd2 -0.01305 -0.00732 -0.00234
Pd3 0.00053 0.00036 -0.00005
Pd4 -0.00009 -0.00004 -0.00061
Pd5 -0.00012 -0.00021 -0.00011
Pd6 -0.00017 -0.00022 0.00301
Os1 0.00081 0.00095 0.00120
Os2 -0.00125 -0.00070 -0.00124
Os3 0.00128 0.00085 0.00240
Os4 -0.00298 -0.00211 -0.00113
Os5 -0.06571 -0.03829 -0.00112
Os6 -0.00349 -0.00253 -0.00130
Os7 0.00320 0.00220 0.00220
Os8 0.00195 0.00086 -0.00260
Os9 0.07733 0.04483 -0.00092
Os10 0.00172 0.00111 0.00214

Os9 moved by 0.00033 0.00058 0.01499
Pd1 0.00014 0.00024 -0.00033
Pd2 0.00044 0.00079 0.07886
Pd3 -0.00001 -0.00001 0.00294
Pd4 0.00003 0.00006 -0.00013
Pd5 -0.00013 -0.00023 -0.00028
Pd6 -0.00004 -0.00008 0.00312
Os1 0.00041 0.00071 -0.00039
Os2 0.00009 0.00016 -0.00203
Os3 0.00014 0.00024 0.00131
Os4 -0.00029 -0.00050 0.00238
Os5 0.00171 0.00299 0.15666
Os6 -0.00039 -0.00068 -0.00998
Os7 0.00026 0.00045 0.02115
Os8 -0.00016 -0.00028 0.01781
Os9 -0.00215 -0.00379 -0.27425
Os10 -0.00005 -0.00009 0.00316

Os9 moved by -0.00033 -0.00058 -0.01499
Pd1 0.00022 0.00038 0.00120
Pd2 -0.00032 -0.00058 -0.07943
Pd3 -0.00001 -0.00001 -0.00288
Pd4 -0.00001 -0.00002 -0.00113
Pd5 -0.00014 -0.00025 0.00011
Pd6 -0.00003 -0.00005 0.00287
Os1 0.00038 0.00065 0.00316
Os2 0.00004 0.00007 -0.00022
Os3 0.00011 0.00019 0.00360
Os4 -0.00033 -0.00057 -0.00493
Os5 -0.00176 -0.00309 -0.17069
Os6 -0.00037 -0.00063 0.00717
Os7 0.00039 0.00068 -0.01696
Os8 -0.00015 -0.00027 -0.02241
Os9 0.00195 0.00345 0.27961
Os10 0.00003 0.00004 0.00093

Os10 moved by 0.01299 0.00750 0.00000
Pd1 0.00017 0.00025 0.00047
Pd2 -0.00010 0.00002 -0.00267
Pd3 0.00022 0.00017 -0.00006
Pd4 -0.00017 -0.00006 -0.00063
Pd5 0.00025 -0.00002 -0.00004
Pd6 0.00983 0.00535 0.00259
Os1 0.00352 0.00252 0.00142
Os2 0.06627 0.03873 0.00020
Os3 -0.00220 -0.00101 0.00311
Os4 -0.00331 -0.00227 -0.00177
Os5 0.00154 0.00103 0.00019
Os6 -0.00075 -0.00088 -0.00111
Os7 0.00309 0.00218 0.00163
Os8 -0.00143 -0.00096 -0.00195
Os9 -0.00188 -0.00139 -0.00218
Os10 -0.07505 -0.04366 0.00083

Os10 moved by -0.01299 -0.00750 0.00000
Pd1 0.00019 0.00038 0.00046
Pd2 0.00017 0.00009 -0.00263
Pd3 -0.00022 -0.00019 -0.00001
Pd4 0.00020 0.00010 -0.00064
Pd5 -0.00053 -0.00047 -0.00005
Pd6 -0.00972 -0.00580 0.00266
Os1 -0.00275 -0.00114 0.00128
Os2 -0.06651 -0.03784 -0.00021
Os3 0.00225 0.00176 0.00307
Os4 0.00271 0.00123 -0.00162
Os5 -0.00145 -0.00085 0.00031
Os6 0.00000 -0.00042 -0.00100
Os7 -0.00244 -0.00109 0.00166
Os8 0.00112 0.00041 -0.00215
Os9 0.00159 0.00089 -0.00221
Os10 0.07540 0.04295 0.00108

Os10 moved by 0.00033 0.00058 0.01499
Pd1 0.00018 0.00030 0.00127
Pd2 0.00006 0.00010 -0.00276
Pd3 -0.00001 -0.00002 0.00009
Pd4 0.00001 0.00002 -0.00173
Pd5 -0.00012 -0.00021 0.00403
Pd6 0.00016 0.00030 0.07501
Os1 0.00041 0.00071 -0.00690
Os2 0.00192 0.00337 0.17376
Os3 0.00012 0.00022 0.02352
Os4 -0.00039 -0.00067 0.01669
Os5 0.00012 0.00020 -0.00087
Os6 -0.00038 -0.00066 -0.00268
Os7 0.00033 0.00057 0.00525
Os8 -0.00016 -0.00028 -0.00322
Os9 -0.00020 -0.00035 -0.00101
Os10 -0.00205 -0.00361 -0.28044

Os10 moved by -0.00033 -0.00058 -0.01499
Pd1 0.00018 0.00032 -0.00035
Pd2 0.00001 0.00002 -0.00256
Pd3 0.00001 0.00001 -0.00014
Pd4 0.00001 0.00002 0.00052
Pd5 -0.00016 -0.00027 -0.00431
Pd6 -0.00029 -0.00051 -0.07358
Os1 0.00037 0.00065 0.00992
Os2 -0.00163 -0.00286 -0.16132
Os3 0.00012 0.00020 -0.01814
Os4 -0.00023 -0.00040 -0.01998
Os5 -0.00001 -0.00002 0.00123
Os6 -0.00037 -0.00065 0.00018
Os7 0.00033 0.00056 -0.00183
Os8 -0.00016 -0.00028 -0.00082
Os9 -0.00010 -0.00017 -0.00325
Os10 0.00191 0.00338 0.27444
```

### The modes' shifts

Each relaxed mode's eigenvector was applied to the two cells' dynamical matrices, which gives its frequency in each to first order and keeps the modes paired. The bulk modulus from the two cells is 7.4513/0.02400 = 310.5 GPa. For the highest mode the slope is (235.62 − 225.79)/7.4513 = 1.32 cm⁻¹ per GPa, and its Grüneisen parameter, the modulus times the slope over the frequency, is 310.5 × 1.32/230.7 = 1.77. An error bar is half the difference between the slopes from squeezing and from stretching, so it holds both the noise and the curvature.

| cm⁻¹ | Symmetry | Squeezed | Stretched | Slope (cm⁻¹ per GPa) | Grüneisen parameter | Kinetic energy and motion |
| --- | --- | --- | --- | --- | --- | --- |
| 22.96 | A″ | 24.01 | 21.95 | 0.28 ± 0.01 | 3.74 | Pd 79%, Os 21% |
| 23.13 | A′ | 24.18 | 22.11 | 0.28 ± 0.01 | 3.74 | Pd 78%, Os 22% |
| 25.02 | A″ | 25.59 | 24.47 | 0.15 ± 0.01 | 1.86 | Os 65%, Pd 35% |
| 25.06 | A′ | 25.65 | 24.51 | 0.15 ± 0.01 | 1.90 | Os 66%, Pd 34% |
| 43.18 | A″ | 45.17 | 41.27 | 0.52 ± 0.01 | 3.77 | Pd 74%, Os 26% |
| 43.48 | A′ | 45.51 | 41.54 | 0.53 ± 0.01 | 3.81 | Pd 74%, Os 26% |
| 48.64 | A″ | 49.97 | 47.36 | 0.35 ± 0.01 | 2.23 | Os 56%, Pd 44% |
| 48.81 | A′ | 50.10 | 47.58 | 0.34 ± 0.01 | 2.15 | Os 59%, Pd 41% |
| 51.39 | A′ | 52.68 | 50.12 | 0.34 ± 0.01 | 2.08 | Os 78%, Pd 22% |
| 57.42 | A′ | 59.43 | 55.44 | 0.54 ± 0.02 | 2.90 | Pd 70%, Os 30% |
| 59.58 | A″ | 62.40 | 56.87 | 0.74 ± 0.01 | 3.86 | Pd 70%, Os 30% |
| 60.62 | A′ | 63.57 | 57.81 | 0.77 ± 0.01 | 3.95 | Pd 72%, Os 28% |
| 69.00 | A′ | 70.98 | 67.11 | 0.52 ± 0.01 | 2.34 | Pd 51%, Os 49% |
| 69.03 | A″ | 71.03 | 67.11 | 0.53 ± 0.01 | 2.36 | Pd 53%, Os 47% |
| 77.59 | A″ | 80.45 | 74.86 | 0.75 ± 0.01 | 3.00 | Pd 62%, Os 38% |
| 77.77 | A′ | 80.61 | 75.06 | 0.75 ± 0.01 | 2.97 | Pd 61%, Os 39% |
| 80.30 | A″ | 84.49 | 76.31 | 1.10 ± 0.02 | 4.24 | Pd 92% |
| 82.15 | A′ | 86.24 | 78.24 | 1.07 ± 0.02 | 4.06 | Pd 87% |
| 86.04 | A″ | 89.01 | 83.18 | 0.78 ± 0.02 | 2.82 | Pd 59%, Os 41% |
| 86.31 | A′ | 89.72 | 83.05 | 0.90 ± 0.02 | 3.22 | Pd 68%, Os 32% |
| 99.61 | A′ | 101.13 | 98.12 | 0.40 ± 0.01 | 1.26 | Os 94% |
| 99.73 | A″ | 101.23 | 98.26 | 0.40 ± 0.01 | 1.24 | Os 94% |
| 99.93 | A′ | 102.63 | 97.27 | 0.72 ± 0.02 | 2.23 | Os 77%, Pd 23% |
| 109.73 | A′ | 113.47 | 106.06 | 1.00 ± 0.03 | 2.82 | Pd 68%, Os 32% |
| 117.81 | A′ | 119.34 | 116.30 | 0.41 ± 0.02 | 1.08 | Os 99% |
| 118.31 | A″ | 119.84 | 116.78 | 0.41 ± 0.02 | 1.08 | Os 99% |
| 139.77 | A′ | 141.36 | 138.18 | 0.43 ± 0.02 | 0.95 | Os 100% |
| 139.86 | A″ | 141.45 | 138.27 | 0.43 ± 0.02 | 0.95 | Os 100% |
| 143.29 | A′ | 147.22 | 139.43 | 1.04 ± 0.03 | 2.26 | Os 75%, Pd 25% |
| 152.65 | A′ | 157.72 | 147.68 | 1.35 ± 0.04 | 2.74 | Pd 60%, Os 40% |
| 155.96 | A′ | 157.73 | 154.19 | 0.48 ± 0.02 | 0.95 | Os 100% |
| 156.02 | A″ | 157.80 | 154.24 | 0.48 ± 0.02 | 0.95 | Os 100% |
| 163.44 | A″ | 165.37 | 161.51 | 0.52 ± 0.02 | 0.98 | Os 100% |
| 163.50 | A′ | 165.42 | 161.57 | 0.52 ± 0.02 | 0.98 | Os 100% |
| 164.90 | A′ | 167.03 | 162.75 | 0.57 ± 0.03 | 1.08 | Os 100% |
| 164.99 | A″ | 167.12 | 162.85 | 0.57 ± 0.03 | 1.08 | Os 100% |
| 174.01 | A′ | 179.16 | 168.96 | 1.37 ± 0.04 | 2.44 | Os 70%, Pd 30% |
| 178.28 | A′ | 182.57 | 174.04 | 1.15 ± 0.03 | 1.99 | Os 86% |
| 189.83 | A′ | 194.16 | 185.53 | 1.16 ± 0.04 | 1.90 | Os 96% |
| 193.08 | A′ | 200.46 | 185.85 | 1.96 ± 0.05 | 3.15 | Pd 66%, Os 34% |
| 208.35 | A′ | 217.27 | 199.63 | 2.37 ± 0.06 | 3.53 | Pd 77%, Os 23% |
| 212.45 | A′ | 217.78 | 207.20 | 1.42 ± 0.04 | 2.07 | Os 84%, Pd 16% |
| 220.28 | A′ | 230.78 | 209.97 | 2.79 ± 0.07 | 3.94 | Pd 87% |
| 227.04 | A′ | 231.97 | 222.17 | 1.31 ± 0.04 | 1.80 | Os 91% |
| 230.68 | A′ | 235.62 | 225.79 | 1.32 ± 0.04 | 1.77 | Os 95% |

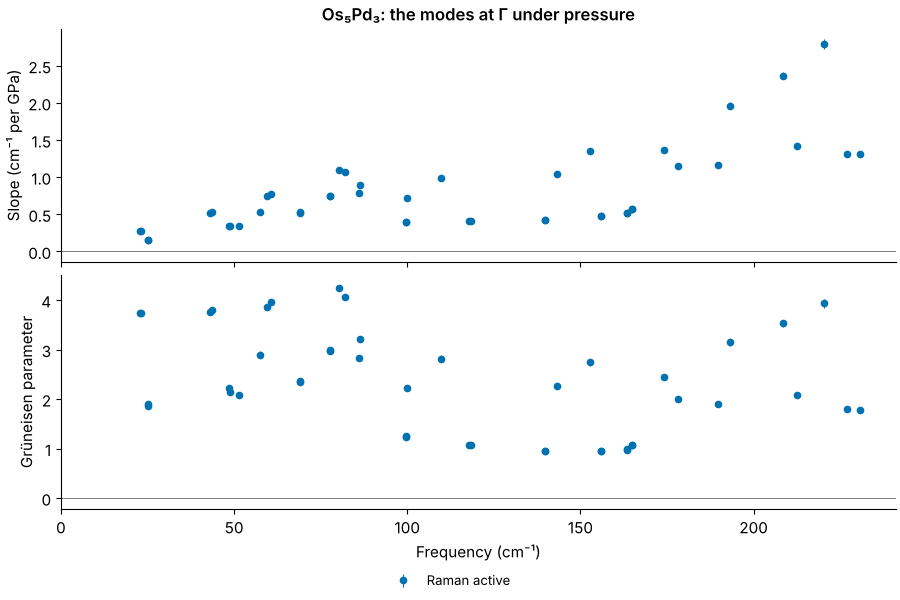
The slope with pressure (top) and the Grüneisen parameter (bottom) of each mode at Γ of polymorph S6 of Os5Pd3. An error bar is half the difference between the slopes from squeezing and from stretching.

The error bars are numerical, and rounded up. They leave out the functional's own error, which is usually the larger, and all effects of temperature.


```
Our DFT code, r²SCAN+rVV10, the stress and forces of a strained cell: 16 atoms (Cm at rest), 16×17×1 k-points, 500 eV, 11 s (median of 12 runs) on one NVIDIA H100 GPU
Our DFT code, r²SCAN+rVV10, the forces in the squeezed cell: 16 atoms (Cm at rest), 15×15×1 k-points, 500 eV, 4 s (median of 65 runs) on one NVIDIA H100 GPU
Our DFT code, r²SCAN+rVV10, the forces in the stretched cell: 16 atoms (Cm at rest), 15×15×1 k-points, 500 eV, 4 s (median of 65 runs) on one NVIDIA H100 GPU
```

## Thermal expansion and heat capacity of polymorph S6

The phonons here are calculated in the learned interatomic potential that was used for the structure search.

A harmonic crystal doesn't expand. A real one does because its frequencies change with strain, so that straining it can lower the phonons' free energy at the cost of some elastic energy. Two routes are taken. The first expands to first order about the static structure, which gives every direction. The second finds the least of the free energy over several volumes, which also gives the bulk modulus against temperature, but it keeps the static shape of the cell at each volume. Neither includes the change of frequency that the phonons' own amplitudes bring.

### Polymorph S6

The structure (R3m, 16 atoms) was taken from DFT and relaxed again in the learned potential, since phonons need a structure at rest in the forces that are used. Its volume went from 14.257 to 14.247 Å³ per atom, a change of −0.1%, and the furthest that an atom moved within the cell was 0.037 Å. The conventional cell is then a = 2.732, b = 2.732 and c = 105.810 Å, with α = 90.0°, β = 90.0° and γ = 120.0°.

The force constants come from moving each of the 16 atoms of the primitive cell by ±0.02 Å along three axes, in a supercell of 2928 atoms whose shortest repeat is 37.0 Å. On a mesh of 24×24×2 wave vectors, which avoids Γ, the frequencies reach 7.11 THz and average 4.81 THz. The lowest is 0.31 THz, so none is imaginary.

The mesh's modes are spread as follows, per atom of the crystal. Each mode is divided among the elements by their shares of its kinetic energy.

| Frequency (THz) | All | Pd | Os |
| --- | --- | --- | --- |
| 0.24 to 0.47 | 0.0005 | 0.0001 | 0.0004 |
| 0.47 to 0.71 | 0.0012 | 0.0004 | 0.0008 |
| 0.71 to 0.95 | 0.0033 | 0.0017 | 0.0015 |
| 0.95 to 1.19 | 0.0043 | 0.0023 | 0.0021 |
| 1.19 to 1.42 | 0.0078 | 0.0046 | 0.0032 |
| 1.42 to 1.66 | 0.0102 | 0.0061 | 0.0041 |
| 1.66 to 1.90 | 0.0167 | 0.0105 | 0.0063 |
| 1.90 to 2.13 | 0.0214 | 0.0140 | 0.0074 |
| 2.13 to 2.37 | 0.0276 | 0.0174 | 0.0101 |
| 2.37 to 2.61 | 0.0346 | 0.0216 | 0.0130 |
| 2.61 to 2.84 | 0.0497 | 0.0320 | 0.0177 |
| 2.84 to 3.08 | 0.0628 | 0.0397 | 0.0231 |
| 3.08 to 3.32 | 0.0985 | 0.0517 | 0.0468 |
| 3.32 to 3.56 | 0.1440 | 0.0711 | 0.0729 |
| 3.56 to 3.79 | 0.1624 | 0.0728 | 0.0896 |
| 3.79 to 4.03 | 0.1863 | 0.0705 | 0.1158 |
| 4.03 to 4.27 | 0.2039 | 0.0716 | 0.1323 |
| 4.27 to 4.50 | 0.1814 | 0.0666 | 0.1149 |
| 4.50 to 4.74 | 0.1888 | 0.0558 | 0.1330 |
| 4.74 to 4.98 | 0.1862 | 0.0535 | 0.1327 |
| 4.98 to 5.22 | 0.1744 | 0.0444 | 0.1300 |
| 5.22 to 5.45 | 0.2006 | 0.0658 | 0.1348 |
| 5.45 to 5.69 | 0.1854 | 0.0372 | 0.1483 |
| 5.69 to 5.93 | 0.1509 | 0.0367 | 0.1142 |
| 5.93 to 6.16 | 0.1648 | 0.0750 | 0.0898 |
| 6.16 to 6.40 | 0.2224 | 0.0847 | 0.1377 |
| 6.40 to 6.64 | 0.2204 | 0.0662 | 0.1542 |
| 6.64 to 6.87 | 0.0743 | 0.0363 | 0.0381 |
| 6.87 to 7.11 | 0.0150 | 0.0144 | 0.0005 |

#### Heat capacity and entropy

With x = hν/kT, a mode adds k·x²eˣ/(eˣ − 1)² to the heat capacity, k[x/(eˣ − 1) − ln(1 − e⁻ˣ)] to the entropy, and hν/2 + kT ln(1 − e⁻ˣ) to the free energy. These are averaged over the mesh, and given per atom. The mean square frequency is 24.68 THz², which corresponds to a Debye temperature of (h/k)·√(5⟨ν²⟩/3) = 308 K.

| T (K) | Free energy (meV) | Energy (meV) | Entropy (k) | Cv (k) | Cv (J/(g K)) |
| --- | --- | --- | --- | --- | --- |
| 0 | 29.86 | 29.86 | 0.0000 | 0.0000 | 0.0000 |
| 30 | 29.83 | 29.97 | 0.0545 | 0.1902 | 0.0100 |
| 40 | 29.75 | 30.24 | 0.1421 | 0.4456 | 0.0233 |
| 50 | 29.57 | 30.75 | 0.2743 | 0.7544 | 0.0395 |
| 75 | 28.52 | 33.18 | 0.7216 | 1.4673 | 0.0768 |
| 100 | 26.43 | 36.91 | 1.2155 | 1.9526 | 0.1022 |
| 125 | 23.30 | 41.47 | 1.6866 | 2.2580 | 0.1182 |
| 150 | 19.19 | 46.56 | 2.1168 | 2.4535 | 0.1285 |
| 200 | 8.43 | 57.66 | 2.8566 | 2.6732 | 0.1400 |
| 250 | −5.24 | 69.44 | 3.4664 | 2.7846 | 0.1458 |
| 300 | −21.31 | 81.59 | 3.9802 | 2.8480 | 0.1491 |
| 350 | −39.43 | 93.95 | 4.4223 | 2.8872 | 0.1512 |
| 400 | −59.34 | 106.45 | 4.8097 | 2.9131 | 0.1525 |
| 450 | −80.82 | 119.04 | 5.1539 | 2.9310 | 0.1535 |
| 500 | −103.70 | 131.70 | 5.4634 | 2.9439 | 0.1541 |
| 600 | −153.17 | 157.15 | 6.0018 | 2.9609 | 0.1550 |
| 700 | −206.91 | 182.71 | 6.4590 | 2.9712 | 0.1556 |
| 800 | −264.32 | 208.34 | 6.8562 | 2.9779 | 0.1559 |
| 900 | −324.94 | 234.03 | 7.2073 | 2.9825 | 0.1562 |
| 1000 | −388.43 | 259.74 | 7.5217 | 2.9858 | 0.1563 |

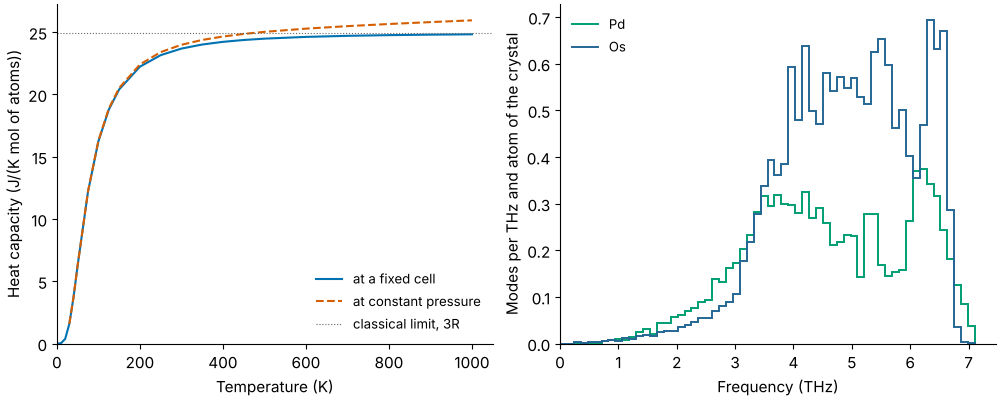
The lattice's heat capacity in S6 (left), and the density of the phonons from which it comes, divided among the elements by their shares of each mode's kinetic energy (right).

#### Stiffness

The cell was strained by ±0.6% in each of the six Voigt directions, with shears as engineering strains, and its atoms were relaxed each time. x, y and z are the Cartesian axes in which the conventional cell's unit vectors are a = (0.000, −1.000, 0.000), b = (−0.866, 0.500, 0.000), c = (0.000, 0.000, −1.000). Stresses are in GPa, and positive in tension.

| Strain | xx | yy | zz | yz | xz | xy | Energy (meV/atom) | Largest shift (Å) |
| --- | --- | --- | --- | --- | --- | --- | --- | --- |
| +xx | 3.364 | 1.167 | 0.924 | 0.000 | −0.047 | 0.000 | 0.906 | 0.009 |
| −xx | −3.549 | −1.241 | −0.946 | 0.000 | 0.048 | 0.000 | 0.939 | 0.009 |
| +yy | 1.184 | 3.347 | 0.924 | 0.000 | 0.046 | 0.000 | 0.903 | 0.009 |
| −yy | −1.223 | −3.568 | −0.946 | 0.000 | −0.050 | 0.000 | 0.942 | 0.009 |
| +zz | 0.903 | 0.903 | 2.983 | 0.000 | 0.000 | 0.000 | 0.805 | 0.025 |
| −zz | −0.968 | −0.968 | −3.179 | 0.000 | 0.000 | 0.000 | 0.839 | 0.023 |
| +yz | −0.008 | 0.000 | −0.024 | 0.534 | −0.001 | 0.048 | 0.143 | 0.041 |
| −yz | −0.008 | 0.000 | −0.024 | −0.534 | −0.001 | −0.048 | 0.143 | 0.041 |
| +xz | −0.048 | 0.040 | −0.025 | 0.000 | 0.535 | 0.000 | 0.143 | 0.041 |
| −xz | 0.047 | −0.055 | −0.024 | 0.000 | −0.533 | 0.000 | 0.143 | 0.041 |
| +xy | −0.026 | −0.008 | 0.002 | 0.048 | 0.000 | 1.126 | 0.301 | 0.009 |
| −xy | −0.026 | −0.008 | 0.002 | −0.048 | 0.001 | −1.126 | 0.301 | 0.009 |

Each column of the stiffness is the difference between two such stresses over 0.012. So C₁₁ = (3.364 − (−3.549))/0.012 = 576.1 GPa. Making the matrix symmetric and giving it the relaxed structure's symmetry changes no entry by more than 0.2 GPa.

| C (GPa) | xx | yy | zz | yz | xz | xy |
| --- | --- | --- | --- | --- | --- | --- |
| xx | 576.2 | 200.6 | 155.8 | 0.0 | −7.9 | 0.0 |
| yy | 200.6 | 576.1 | 155.8 | 0.0 | 8.0 | 0.0 |
| zz | 155.8 | 155.8 | 513.5 | 0.0 | 0.0 | 0.0 |
| yz | 0.0 | 0.0 | 0.0 | 89.0 | 0.0 | 8.0 |
| xz | −7.9 | 8.0 | 0.0 | 0.0 | 89.0 | 0.0 |
| xy | 0.0 | 0.0 | 0.0 | 8.0 | 0.0 | 187.8 |

Its least eigenvalue is 88.4 GPa, so it resists every strain. Its inverse is the compliance S, and one over the sum of S's upper left nine entries is the static bulk modulus under even pressure, 296.8 GPa.

#### Grüneisen parameters

The force constants were calculated again in each of the twelve strained cells. A mode with eigenvector e and angular frequency ω then has γᵢ = −⟨e|∂D/∂εᵢ|e⟩/(2ω²) = −∂ln ω/∂εᵢ, where D is the dynamical matrix, and its volume parameter is the mean of γ along x, y and z. The optical modes at Γ are these. Each tensor is given the relaxed structure's symmetry, since a supercell can have less. Modes within 0.005 THz share their mean.

| Mode | THz | Mostly | γ xx | γ yy | γ zz | γ volume |
| --- | --- | --- | --- | --- | --- | --- |
| 4 | 0.73 | Pd 77% | 1.20 | 1.20 | 6.50 | 2.97 |
| 5 | 0.73 | Pd 76% | 1.20 | 1.20 | 6.50 | 2.97 |
| 6 | 0.75 | Os 69% | 0.75 | 0.75 | 3.38 | 1.62 |
| 7 | 0.76 | Os 70% | 0.75 | 0.75 | 3.38 | 1.62 |
| 8 | 1.39 | Pd 76% | 0.96 | 0.96 | 6.91 | 2.94 |
| 9 | 1.39 | Pd 76% | 0.96 | 0.96 | 6.91 | 2.94 |
| 10 | 1.47 | Os 66% | 0.79 | 0.79 | 3.68 | 1.75 |
| 11 | 1.47 | Os 66% | 0.79 | 0.79 | 3.68 | 1.75 |
| 12 | 1.51 | Os 79% | 1.13 | 1.13 | 4.00 | 2.09 |
| 13 | 1.70 | Pd 67% | 1.29 | 1.29 | 4.86 | 2.48 |
| 14 | 1.92 | Pd 76% | 1.13 | 1.13 | 7.36 | 3.20 |
| 15 | 1.92 | Pd 76% | 1.13 | 1.13 | 7.36 | 3.20 |
| 16 | 2.13 | Os 54% | 0.82 | 0.82 | 4.08 | 1.91 |
| 17 | 2.13 | Os 54% | 0.82 | 0.82 | 4.08 | 1.91 |
| 18 | 2.45 | Pd 61% | 0.97 | 0.97 | 5.48 | 2.47 |
| 19 | 2.45 | Pd 61% | 0.97 | 0.97 | 5.48 | 2.47 |
| 20 | 2.59 | Pd 84% | 1.05 | 1.05 | 6.99 | 3.03 |
| 21 | 2.59 | Pd 84% | 1.05 | 1.05 | 6.99 | 3.03 |
| 22 | 2.72 | Pd 78% | 1.14 | 1.14 | 6.58 | 2.95 |
| 23 | 2.72 | Pd 78% | 1.14 | 1.14 | 6.58 | 2.95 |
| 24 | 2.93 | Os 76% | 1.12 | 1.12 | 4.08 | 2.11 |
| 25 | 3.00 | Os 88% | 0.95 | 0.95 | 2.49 | 1.46 |
| 26 | 3.00 | Os 88% | 0.95 | 0.95 | 2.49 | 1.46 |
| 27 | 3.26 | Pd 63% | 1.28 | 1.28 | 4.71 | 2.42 |
| 28 | 3.53 | Os 99% | 0.79 | 0.79 | 1.75 | 1.11 |
| 29 | 3.53 | Os 99% | 0.79 | 0.79 | 1.75 | 1.11 |
| 30 | 4.11 | Os 100% | 0.70 | 0.70 | 1.59 | 0.99 |
| 31 | 4.12 | Os 100% | 0.70 | 0.70 | 1.59 | 0.99 |
| 32 | 4.22 | Os 72% | 1.17 | 1.17 | 4.13 | 2.16 |
| 33 | 4.53 | Pd 51% | 1.20 | 1.20 | 4.35 | 2.25 |
| 34 | 4.58 | Os 100% | 0.71 | 0.71 | 1.58 | 1.00 |
| 35 | 4.58 | Os 100% | 0.71 | 0.71 | 1.58 | 1.00 |
| 36 | 4.78 | Os 100% | 0.69 | 0.69 | 1.75 | 1.04 |
| 37 | 4.78 | Os 100% | 0.69 | 0.69 | 1.75 | 1.04 |
| 38 | 4.95 | Os 100% | 0.62 | 0.62 | 1.83 | 1.03 |
| 39 | 4.95 | Os 100% | 0.62 | 0.62 | 1.83 | 1.03 |
| 40 | 5.19 | Os 62% | 1.25 | 1.25 | 4.54 | 2.35 |
| 41 | 5.31 | Os 87% | 0.80 | 0.80 | 3.59 | 1.73 |
| 42 | 5.67 | Os 95% | 0.71 | 0.71 | 3.68 | 1.70 |
| 43 | 5.83 | Pd 61% | 1.37 | 1.37 | 5.26 | 2.67 |
| 44 | 6.25 | Os 82% | 0.98 | 0.98 | 3.95 | 1.97 |
| 45 | 6.34 | Pd 60% | 1.42 | 1.42 | 5.32 | 2.72 |
| 46 | 6.64 | Os 70% | 1.19 | 1.19 | 4.24 | 2.20 |
| 47 | 6.68 | Os 63% | 1.24 | 1.24 | 4.67 | 2.38 |
| 48 | 6.78 | Pd 59% | 1.57 | 1.57 | 5.32 | 2.82 |

Over the whole mesh, with the branches numbered by frequency at each wave vector:

| Branch | Range (THz) | Mean γ | Its standard deviation | Heat capacity at 300 K (k) | Mostly |
| --- | --- | --- | --- | --- | --- |
| 1 | 0.31 to 3.78 | 2.75 | 0.46 | 0.983 | Pd 86% |
| 2 | 0.34 to 3.85 | 2.46 | 0.34 | 0.981 | Pd 76% |
| 3 | 0.53 to 3.99 | 2.37 | 0.43 | 0.979 | Pd 60% |
| 4 | 0.63 to 4.15 | 2.32 | 0.38 | 0.978 | Pd 50% |
| 5 | 0.73 to 4.29 | 2.18 | 0.31 | 0.976 | Os 58% |
| 6 | 0.92 to 4.30 | 2.12 | 0.27 | 0.975 | Os 64% |
| 7 | 0.96 to 4.37 | 2.21 | 0.25 | 0.974 | Os 61% |
| 8 | 1.23 to 4.38 | 2.17 | 0.23 | 0.973 | Os 58% |
| 9 | 1.31 to 4.52 | 2.14 | 0.24 | 0.972 | Os 63% |
| 10 | 1.35 to 4.55 | 2.09 | 0.27 | 0.971 | Os 66% |
| 11 | 1.58 to 4.64 | 2.07 | 0.21 | 0.970 | Os 67% |
| 12 | 1.61 to 4.69 | 2.14 | 0.20 | 0.969 | Os 65% |
| 13 | 1.89 to 4.77 | 2.10 | 0.33 | 0.968 | Os 61% |
| 14 | 1.90 to 4.77 | 2.16 | 0.31 | 0.967 | Os 56% |
| 15 | 2.00 to 4.87 | 2.20 | 0.23 | 0.965 | Os 58% |
| 16 | 2.18 to 4.88 | 2.15 | 0.22 | 0.964 | Os 61% |
| 17 | 2.19 to 4.98 | 2.16 | 0.27 | 0.963 | Os 61% |
| 18 | 2.43 to 5.00 | 2.28 | 0.33 | 0.962 | Os 51% |
| 19 | 2.45 to 5.16 | 2.20 | 0.31 | 0.960 | Os 58% |
| 20 | 2.62 to 5.17 | 2.14 | 0.34 | 0.959 | Os 65% |
| 21 | 2.64 to 5.18 | 2.17 | 0.30 | 0.958 | Os 64% |
| 22 | 2.72 to 5.33 | 2.21 | 0.36 | 0.956 | Os 61% |
| 23 | 2.73 to 5.36 | 2.13 | 0.35 | 0.955 | Os 69% |
| 24 | 2.75 to 5.49 | 2.20 | 0.36 | 0.953 | Os 65% |
| 25 | 3.02 to 5.51 | 2.24 | 0.45 | 0.951 | Os 63% |
| 26 | 3.02 to 5.54 | 2.04 | 0.36 | 0.950 | Os 76% |
| 27 | 3.46 to 5.57 | 2.06 | 0.46 | 0.948 | Os 69% |
| 28 | 3.54 to 5.69 | 2.08 | 0.43 | 0.946 | Os 70% |
| 29 | 3.55 to 5.78 | 2.05 | 0.47 | 0.945 | Os 71% |
| 30 | 4.06 to 5.80 | 2.08 | 0.47 | 0.943 | Os 70% |
| 31 | 4.12 to 5.82 | 1.97 | 0.49 | 0.941 | Os 76% |
| 32 | 4.13 to 5.83 | 1.91 | 0.34 | 0.939 | Os 82% |
| 33 | 4.58 to 5.91 | 1.82 | 0.36 | 0.938 | Os 84% |
| 34 | 4.59 to 5.95 | 1.76 | 0.39 | 0.936 | Os 85% |
| 35 | 4.68 to 5.99 | 1.97 | 0.41 | 0.934 | Os 78% |
| 36 | 4.78 to 6.08 | 2.06 | 0.46 | 0.932 | Os 70% |
| 37 | 4.79 to 6.19 | 2.00 | 0.52 | 0.930 | Os 70% |
| 38 | 4.96 to 6.30 | 2.08 | 0.48 | 0.928 | Os 67% |
| 39 | 4.97 to 6.34 | 2.21 | 0.47 | 0.926 | Os 59% |
| 40 | 5.08 to 6.44 | 2.29 | 0.41 | 0.924 | Os 56% |
| 41 | 5.38 to 6.50 | 2.44 | 0.49 | 0.922 | Pd 51% |
| 42 | 5.65 to 6.57 | 2.41 | 0.51 | 0.920 | Pd 50% |
| 43 | 5.87 to 6.61 | 2.17 | 0.39 | 0.919 | Os 66% |
| 44 | 6.17 to 6.66 | 2.10 | 0.30 | 0.917 | Os 69% |
| 45 | 6.31 to 6.76 | 2.10 | 0.37 | 0.915 | Os 68% |
| 46 | 6.35 to 6.90 | 2.11 | 0.44 | 0.913 | Os 67% |
| 47 | 6.40 to 6.99 | 2.01 | 0.32 | 0.911 | Os 69% |
| 48 | 6.42 to 7.11 | 2.16 | 0.44 | 0.910 | Os 58% |

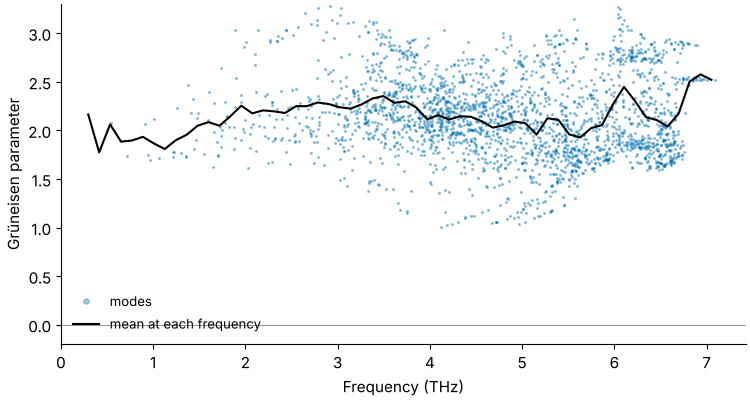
The volume Grüneisen parameters of 2,500 modes of S6 picked at random from the mesh, of which 7 lie outside the plot. A positive one softens as the crystal swells. Modes with a negative one hold 0.0% of the heat capacity at 300 K.

#### Expansion to first order

Warming at a fixed cell builds up a thermal pressure, positive in compression, whose slope with temperature is Σ c·γᵢ/V over the modes, where c is a mode's heat capacity. Letting the cell yield turns that into α = S·Σ c·γ/V. At 300 K, Cv = 2.8480 k per atom and V = 14.247 Å³ per atom, so Cv/V = 2.7600 MPa/K.

| Direction | γ, weighted by heat capacity | Thermal pressure's slope (MPa/K) | α (10⁻⁶/K) |
| --- | --- | --- | --- |
| xx | 2.137 | 5.898 | 5.97 |
| yy | 2.137 | 5.898 | 5.97 |
| zz | 2.178 | 6.012 | 8.08 |
| yz | 0.000 | 0.000 | 0.00 |
| xz | 0.000 | 0.000 | 0.00 |
| xy | 0.000 | 0.000 | 0.00 |

The first three add up to a volume coefficient of 20.0×10⁻⁶/K, and the shears are engineering strains. The tensor's principal values are 6.0, 6.0, 8.1×10⁻⁶/K. Zero-point motion alone swells the static cell by 0.24% in volume. The heat capacity at constant pressure adds T·V·α·C·α, which is 0.0368 k per atom at 300 K.

| T (K) | γ = αBV/Cv | α along a (10⁻⁶/K) | along b | along c | α volume | Volume over the static one (%) | Cp (J/(K mol of atoms)) |
| --- | --- | --- | --- | --- | --- | --- | --- |
| 30 | 2.180 | 0.41 | 0.41 | 0.53 | 1.35 | 0.244 | 1.582 |
| 40 | 2.174 | 0.98 | 0.98 | 1.20 | 3.16 | 0.246 | 3.706 |
| 50 | 2.167 | 1.65 | 1.65 | 2.03 | 5.34 | 0.251 | 6.276 |
| 75 | 2.158 | 3.16 | 3.16 | 4.02 | 10.34 | 0.271 | 12.221 |
| 100 | 2.155 | 4.16 | 4.16 | 5.42 | 13.74 | 0.301 | 16.283 |
| 125 | 2.154 | 4.78 | 4.78 | 6.32 | 15.88 | 0.338 | 18.854 |
| 150 | 2.154 | 5.18 | 5.18 | 6.90 | 17.26 | 0.380 | 20.513 |
| 200 | 2.153 | 5.62 | 5.62 | 7.56 | 18.80 | 0.470 | 22.406 |
| 250 | 2.153 | 5.84 | 5.84 | 7.89 | 19.58 | 0.567 | 23.396 |
| 300 | 2.153 | 5.97 | 5.97 | 8.08 | 20.03 | 0.666 | 23.986 |
| 350 | 2.153 | 6.05 | 6.05 | 8.20 | 20.30 | 0.766 | 24.373 |
| 400 | 2.153 | 6.10 | 6.10 | 8.28 | 20.48 | 0.868 | 24.648 |
| 450 | 2.153 | 6.14 | 6.14 | 8.33 | 20.61 | 0.971 | 24.856 |
| 500 | 2.153 | 6.16 | 6.16 | 8.37 | 20.70 | 1.075 | 25.023 |
| 600 | 2.153 | 6.20 | 6.20 | 8.42 | 20.82 | 1.282 | 25.281 |
| 700 | 2.153 | 6.22 | 6.22 | 8.46 | 20.89 | 1.491 | 25.482 |
| 800 | 2.153 | 6.23 | 6.23 | 8.48 | 20.94 | 1.700 | 25.653 |
| 900 | 2.153 | 6.24 | 6.24 | 8.49 | 20.97 | 1.909 | 25.806 |
| 1000 | 2.153 | 6.25 | 6.25 | 8.50 | 20.99 | 2.119 | 25.948 |

Under 30 K the mesh is too coarse for the few modes that count.

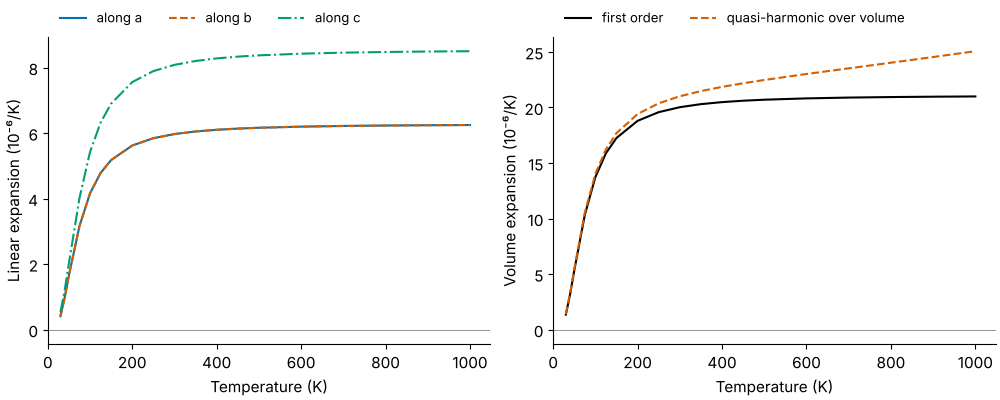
The coefficients of thermal expansion of S6, along the conventional cell's axes to first order (left) and of its volume (right). The quasi-harmonic curve ends where its least free energy leaves the volumes in the fit, or at 1,000 K.

#### The quasi-harmonic approximation over volume

At each of these volumes the cell's shape and the atoms were relaxed in the static potential, and the phonons were calculated again. Energies are in meV per atom, the static one being measured from the static minimum.

| Change (%) | Volume (Å³/atom) | Static energy | Static pressure (GPa) | Lowest mode (THz) | Mean (THz) | Phonons' free energy at 0 K | 300 K | 600 K | 900 K | In the fit |
| --- | --- | --- | --- | --- | --- | --- | --- | --- | --- | --- |
| −3.5 | 13.748 | 17.50 | 11.698 | 0.33 | 5.187 | 32.18 | −15.21 | −141.47 | −307.52 | yes |
| −2.0 | 13.962 | 5.52 | 6.354 | 0.33 | 5.024 | 31.17 | −17.81 | −146.44 | −314.92 | yes |
| −1.0 | 14.104 | 1.35 | 3.070 | 0.32 | 4.918 | 30.51 | −19.55 | −149.79 | −319.90 | yes |
| 0.0 | 14.247 | 0.00 | 0.000 | 0.31 | 4.813 | 29.86 | −21.31 | −153.17 | −324.94 | yes |
| 1.0 | 14.389 | 1.29 | −2.867 | 0.31 | 4.711 | 29.23 | −23.07 | −156.56 | −329.99 | yes |
| 2.0 | 14.532 | 5.04 | −5.541 | 0.31 | 4.611 | 28.60 | −24.83 | −159.96 | −335.05 | yes |
| 3.5 | 14.745 | 14.92 | −9.212 | 0.30 | 4.465 | 27.70 | −27.48 | −165.08 | −342.70 | yes |
| 5.0 | 14.959 | 29.44 | −12.496 | 0.29 | 4.323 | 26.82 | −30.14 | −170.25 | −350.40 | yes |
| 7.0 | 15.244 | 55.16 | −16.314 | 0.28 | 4.142 | 25.70 | −33.73 | −177.25 | −360.84 | yes |
| 9.5 | 15.600 | 95.94 | −20.220 | 0.25 | 3.928 | 24.37 | −38.34 | −186.25 | −374.29 | yes |

The static energy is fitted by a third-order Birch–Murnaghan curve, which gives the calculated pressures within 0.11 GPa, and the phonons' free energy by a parabola, which misses it at 300 K by at most 0.030 meV per atom. Their sum F is least at the equilibrium volume. There B = V·∂²F/∂V², α = (∂s/∂V)/B with s the entropy, and Cp = Cv + T·V·B·α².

| T (K) | Volume (Å³/atom) | B (GPa) | α volume (10⁻⁶/K) | The same to first order | Cp (J/(K mol of atoms)) |
| --- | --- | --- | --- | --- | --- |
| 0 | 14.2805 | 294.0 | 0.0 | 0.0 | 0.000 |
| 50 | 14.2814 | 293.6 | 5.5 | 5.3 | 6.348 |
| 75 | 14.2842 | 292.9 | 10.5 | 10.3 | 12.312 |
| 100 | 14.2888 | 292.0 | 14.0 | 13.7 | 16.368 |
| 125 | 14.2939 | 291.1 | 16.2 | 15.9 | 18.929 |
| 150 | 14.3004 | 290.0 | 17.7 | 17.3 | 20.581 |
| 200 | 14.3133 | 288.0 | 19.4 | 18.8 | 22.463 |
| 250 | 14.3277 | 285.8 | 20.4 | 19.6 | 23.449 |
| 300 | 14.3425 | 283.7 | 21.0 | 20.0 | 24.038 |
| 350 | 14.3578 | 281.5 | 21.5 | 20.3 | 24.428 |
| 400 | 14.3735 | 279.3 | 21.9 | 20.5 | 24.709 |
| 450 | 14.3893 | 277.1 | 22.2 | 20.6 | 24.925 |
| 500 | 14.4055 | 274.8 | 22.5 | 20.7 | 25.101 |
| 600 | 14.4383 | 270.4 | 23.0 | 20.8 | 25.383 |
| 700 | 14.4717 | 265.9 | 23.5 | 20.9 | 25.617 |
| 800 | 14.5064 | 261.3 | 24.0 | 20.9 | 25.828 |
| 900 | 14.5416 | 256.7 | 24.5 | 21.0 | 26.029 |
| 1000 | 14.5777 | 252.1 | 25.1 | 21.0 | 26.227 |

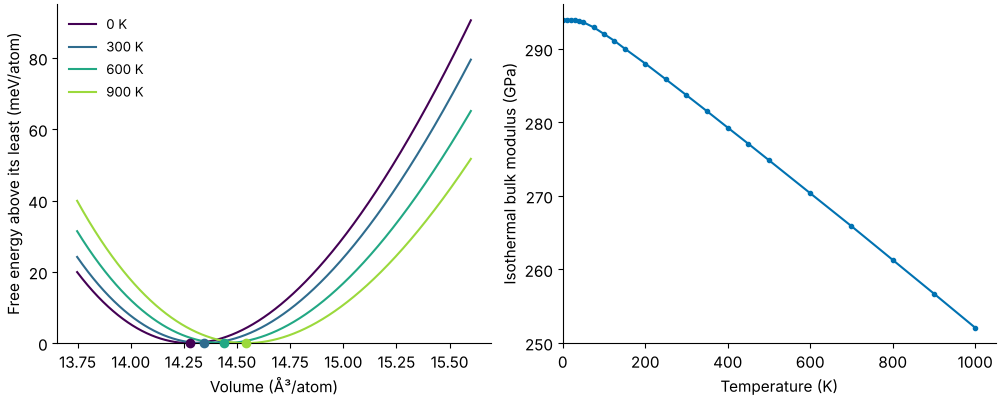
The fitted quasi-harmonic free energy of S6 against volume, each curve measured from its own lowest value, with a dot on each minimum that lies inside the range (left). The bulk modulus is the curvature at the minimum (right).

#### Error bars

The first-order calculation was repeated with a supercell of 1760 atoms, a mesh of 18×18×2 and strains of ±1.0%. Its lowest mode is 0.39 THz. At 300 K the two runs give the following.

| Run | α along a (10⁻⁶/K) | along b | along c | α volume | γ = αBV/Cv | Static B (GPa) | Cp (J/(K mol of atoms)) | Entropy (J/(K mol of atoms)) |
| --- | --- | --- | --- | --- | --- | --- | --- | --- |
| Main | 5.97 | 5.97 | 8.08 | 20.03 | 2.15 | 296.76 | 23.99 | 33.09 |
| Repeated | 5.96 | 5.96 | 8.08 | 20.01 | 2.15 | 296.92 | 23.99 | 33.09 |

The fit over volume was repeated without an outer volume.

| Fit | B (GPa) | α volume (10⁻⁶/K) |
| --- | --- | --- |
| All volumes | 283.69 | 21.01 |
| Without the smallest | 284.71 | 20.90 |
| Without the largest | 283.70 | 21.02 |

| Value | Source | Arithmetic | Change |
| --- | --- | --- | --- |
| Volume expansion, first order (10⁻⁶/K) | supercell, mesh and strain | 20.01 − 20.03 | −0.02 |
| Volume expansion, first order (10⁻⁶/K) | the two theories | 21.01 − 20.03 | 0.98 |
| Volume expansion, quasi-harmonic over volume (10⁻⁶/K) | the two theories | 20.03 − 21.01 | −0.98 |
| Volume expansion, quasi-harmonic over volume (10⁻⁶/K) | the fit's range | 20.90 − 21.01 | −0.11 |
| Grüneisen parameter, αBV/Cv | supercell, mesh and strain | 2.15 − 2.15 | 0.00 |
| Grüneisen parameter, αBV/Cv | the two theories | 0.98 × 0.1075, which is BV/Cv in 10⁶ K | 0.11 |
| Cp (J/(K mol of atoms)) | supercell, mesh and strain | 23.99 − 23.99 | 0.00 |
| Cp (J/(K mol of atoms)) | the expansion's bar | 2 × 0.98/20.03 × 0.31, which is Cp − Cv | 0.03 |
| Vibrational entropy (J/(K mol of atoms)) | supercell, mesh and strain | 33.09 − 33.09 | 0.00 |
| Static bulk modulus (GPa) | supercell, mesh and strain | 296.92 − 296.76 | 0.16 |
| Bulk modulus, quasi-harmonic over volume (GPa) | the fit's range | 284.71 − 283.69 | 1.02 |

A value's bar is the root of the sum of the squares of its changes, and at least one in the last place that is printed.

### The polymorph's values

| At 300 K | Value | Error bar | The bar covers |
| --- | --- | --- | --- |
| Volume expansion, first order (10⁻⁶/K) | 20.0 | ±1.0 | supercell, mesh and strain; the two theories |
| Volume expansion, quasi-harmonic over volume (10⁻⁶/K) | 21.0 | ±1.0 | the two theories; the fit's range |
| Grüneisen parameter, αBV/Cv | 2.15 | ±0.11 | supercell, mesh and strain; the two theories |
| Cp (J/(K mol of atoms)) | 23.99 | ±0.03 | supercell, mesh and strain; the expansion's bar |
| Vibrational entropy (J/(K mol of atoms)) | 33.09 | ±0.01 | supercell, mesh and strain |
| Static bulk modulus (GPa) | 296.8 | ±0.2 | supercell, mesh and strain |
| Bulk modulus, quasi-harmonic over volume (GPa) | 283.7 | ±1.0 | the fit's range |
| Cp (J/(g K)) | 0.151 | ±0.001 | supercell, mesh and strain; the expansion's bar |
| Debye temperature of the hot limit, from the mean square frequency (K) | 308 | not calculated | nothing |

The linear expansion of S6 at 300 K, to first order and in 10⁻⁶/K, is:

| Run | Along a | Along b | Along c | Least principal value | Middle | Greatest |
| --- | --- | --- | --- | --- | --- | --- |
| Main | 6.0 | 6.0 | 8.1 | 6.0 | 6.0 | 8.1 |
| Repeated with other settings | 6.0 | 6.0 | 8.1 | 6.0 | 6.0 | 8.1 |

No bar covers anharmonicity beyond the quasi-harmonic level or the functional's error. Values above room temperature assume that the phase survives. The electrons' heat capacity is left out.

## Thermal conductivity of the lattice of polymorph S6

The phonons here are calculated in the learned interatomic potential that was used for the structure search.

Phonons carry heat in two ways. Each mode travels as a particle until it is scattered, which gives κ = Σ c·v·v·τ/V from its heat capacity c, group velocity v and lifetime τ. Where branches lie closer together than their widths, heat also passes between them like a wave. That second part, the coherence, comes from the terms of the Green–Kubo formula that join two different branches at one wave vector, each weighted by a Lorentzian of their difference in frequency with the sum of their widths. It is negligible in simple crystals, but its share grows with temperature, and it can dominate in large or soft cells. Both need the modes' widths, and so the cubic part of the energy.

### Polymorph S6

The structure (16 atoms in the primitive cell) is at rest in the potential, and its harmonic constants come from a supercell of 2928 atoms.

#### How anharmonic it is

Six supercells were drawn at each temperature from the harmonic phonons' own distribution of displacements, with zero-point motion and without modes under 0.3 THz. The measure is the rms of the force that the harmonic constants miss, over the rms of the whole force. The test's supercell is smaller than the phonons', and has harmonic constants of its own. Perturbation theory is taken here to be rough where that passes 0.4.

| T (K) | All atoms | Pd | Os |
| --- | --- | --- | --- |
| 100 | 0.091 | 0.113 | 0.084 |
| 300 | 0.143 | 0.176 | 0.130 |
| 600 | 0.200 | 0.257 | 0.177 |

#### Third-order force constants

Each atom of the primitive cell was moved by ±0.03 Å along each axis, together with each atom within 5.21 Å of it, in a supercell of 336 atoms. That took 26,496 supercells. From the force F on a third atom, Φ = −[F(+,+) − F(+,−) − F(−,+) + F(−,−)]/(4h²), where h is the step. The constants were kept for the 17,248 ordered sets of three atoms, the first in the primitive cell, that all lie within that range of one another. They should not depend on the order of the three, and averaging over the orders changed them by 0.87%. They should also sum to zero over any one atom, since moving the whole crystal costs nothing. The cut-off breaks that rule slightly, and restoring it changed them by 3.04%.

#### Widths

A mode decays into two others, or merges with one, at a rate given by the golden rule, and its width is that rate over 2π. The sum runs over a mesh of 768 wave vectors, of which 81 are distinct, with tetrahedra for the conservation of energy. Natural isotopes add a width that doesn't depend on temperature. Widths here are full widths in THz, and a lifetime is τ = 1/(2π × width). These are the optical modes at Γ. The rule fails for a mode that is wider than its frequency, and overstates the isotopes' width in a flat branch. Modes within 0.005 THz, as those are that symmetry makes equal, share their mean width.

| Mode | THz | Width at 100 K | 300 K | 600 K | From isotopes | Lifetime at 300 K (ps) |
| --- | --- | --- | --- | --- | --- | --- |
| 4 | 0.73 | 0.0014 | 0.0057 | 0.0117 | 0.0000 | 28.1 |
| 5 | 0.73 | 0.0014 | 0.0057 | 0.0117 | 0.0000 | 28.1 |
| 6 | 0.76 | 0.0010 | 0.0040 | 0.0082 | 0.0000 | 39.9 |
| 7 | 0.76 | 0.0010 | 0.0040 | 0.0082 | 0.0000 | 39.9 |
| 8 | 1.39 | 0.0040 | 0.0162 | 0.0334 | 0.0000 | 9.81 |
| 9 | 1.39 | 0.0040 | 0.0162 | 0.0334 | 0.0000 | 9.81 |
| 10 | 1.47 | 0.0024 | 0.0101 | 0.0210 | 0.0000 | 15.7 |
| 11 | 1.47 | 0.0024 | 0.0101 | 0.0210 | 0.0000 | 15.7 |
| 12 | 1.51 | 0.0014 | 0.0064 | 0.0132 | 0.0000 | 25.0 |
| 13 | 1.70 | 0.0016 | 0.0068 | 0.0142 | 0.0000 | 23.2 |
| 14 | 1.92 | 0.0071 | 0.0285 | 0.0586 | 0.0001 | 5.57 |
| 15 | 1.92 | 0.0071 | 0.0285 | 0.0586 | 0.0001 | 5.57 |
| 16 | 2.13 | 0.0041 | 0.0169 | 0.0350 | 0.0000 | 9.39 |
| 17 | 2.13 | 0.0041 | 0.0169 | 0.0350 | 0.0000 | 9.39 |
| 18 | 2.45 | 0.0058 | 0.0234 | 0.0482 | 0.0002 | 6.77 |
| 19 | 2.45 | 0.0058 | 0.0234 | 0.0482 | 0.0002 | 6.77 |
| 20 | 2.59 | 0.0071 | 0.0287 | 0.0593 | 0.0002 | 5.49 |
| 21 | 2.59 | 0.0071 | 0.0287 | 0.0593 | 0.0002 | 5.49 |
| 22 | 2.72 | 0.0079 | 0.0312 | 0.0641 | 0.0003 | 5.05 |
| 23 | 2.72 | 0.0079 | 0.0312 | 0.0641 | 0.0003 | 5.05 |
| 24 | 2.93 | 0.0044 | 0.0174 | 0.0359 | 0.0002 | 9.03 |
| 25 | 3.00 | 0.0032 | 0.0130 | 0.0269 | 0.0001 | 12.1 |
| 26 | 3.00 | 0.0032 | 0.0130 | 0.0269 | 0.0001 | 12.1 |
| 27 | 3.26 | 0.0054 | 0.0207 | 0.0424 | 0.0007 | 7.46 |
| 28 | 3.53 | 0.0016 | 0.0063 | 0.0129 | 0.0003 | 24.2 |
| 29 | 3.53 | 0.0016 | 0.0063 | 0.0129 | 0.0003 | 24.2 |
| 30 | 4.12 | 0.0012 | 0.0042 | 0.0085 | 0.0005 | 34.1 |
| 31 | 4.12 | 0.0012 | 0.0042 | 0.0085 | 0.0005 | 34.1 |
| 32 | 4.22 | 0.0019 | 0.0057 | 0.0114 | 0.0013 | 22.6 |
| 33 | 4.53 | 0.0030 | 0.0084 | 0.0168 | 0.0015 | 16.0 |
| 34 | 4.58 | 0.0011 | 0.0036 | 0.0073 | 0.0005 | 38.3 |
| 35 | 4.58 | 0.0011 | 0.0036 | 0.0073 | 0.0005 | 38.3 |
| 36 | 4.78 | 0.0010 | 0.0034 | 0.0069 | 0.0008 | 37.7 |
| 37 | 4.78 | 0.0010 | 0.0034 | 0.0069 | 0.0008 | 37.7 |
| 38 | 4.95 | 0.0008 | 0.0027 | 0.0054 | 0.0007 | 47.5 |
| 39 | 4.95 | 0.0008 | 0.0027 | 0.0054 | 0.0007 | 47.5 |
| 40 | 5.19 | 0.0073 | 0.0198 | 0.0393 | 0.0009 | 7.66 |
| 41 | 5.31 | 0.0032 | 0.0086 | 0.0170 | 0.0015 | 15.8 |
| 42 | 5.67 | 0.0038 | 0.0102 | 0.0202 | 0.0011 | 14.0 |
| 43 | 5.83 | 0.0102 | 0.0272 | 0.0537 | 0.0029 | 5.29 |
| 44 | 6.25 | 0.0080 | 0.0211 | 0.0416 | 0.0027 | 6.68 |
| 45 | 6.34 | 0.0127 | 0.0333 | 0.0656 | 0.0035 | 4.32 |
| 46 | 6.64 | 0.0130 | 0.0337 | 0.0663 | 0.0014 | 4.53 |
| 47 | 6.68 | 0.0135 | 0.0349 | 0.0686 | 0.0014 | 4.39 |
| 48 | 6.78 | 0.0217 | 0.0555 | 0.1092 | 0.0003 | 2.85 |

Over the whole mesh at 300 K, with the branches numbered by frequency and the means weighted by heat capacity:

| Branch | Mean THz | Heat capacity (kJ/(m³ K)) | Mean speed (km/s) | Mean width (THz) | Particle conductivity (mW/(m K)) |
| --- | --- | --- | --- | --- | --- |
| 1 | 2.76 | 59.4 | 1.269 | 0.0325 | 301.3 |
| 2 | 2.94 | 59.3 | 1.268 | 0.0294 | 373.2 |
| 3 | 3.09 | 59.2 | 1.188 | 0.0229 | 428.1 |
| 4 | 3.18 | 59.2 | 1.212 | 0.0205 | 358.4 |
| 5 | 3.27 | 59.1 | 1.207 | 0.0176 | 362.1 |
| 6 | 3.37 | 59.1 | 1.191 | 0.0158 | 391.7 |
| 7 | 3.46 | 59.0 | 1.193 | 0.0167 | 420.6 |
| 8 | 3.54 | 58.9 | 1.188 | 0.0167 | 384.2 |
| 9 | 3.61 | 58.9 | 1.169 | 0.0158 | 410.3 |
| 10 | 3.67 | 58.8 | 1.148 | 0.0137 | 420.8 |
| 11 | 3.74 | 58.7 | 1.134 | 0.0145 | 352.9 |
| 12 | 3.81 | 58.7 | 1.064 | 0.0140 | 330.5 |
| 13 | 3.89 | 58.6 | 1.067 | 0.0135 | 347.6 |
| 14 | 3.95 | 58.5 | 1.138 | 0.0152 | 394.8 |
| 15 | 4.02 | 58.5 | 0.967 | 0.0137 | 259.5 |
| 16 | 4.10 | 58.4 | 1.100 | 0.0130 | 421.1 |
| 17 | 4.17 | 58.3 | 1.041 | 0.0125 | 395.8 |
| 18 | 4.25 | 58.3 | 1.064 | 0.0148 | 395.3 |
| 19 | 4.33 | 58.2 | 1.093 | 0.0120 | 513.0 |
| 20 | 4.41 | 58.1 | 1.128 | 0.0120 | 571.3 |
| 21 | 4.49 | 58.0 | 0.976 | 0.0109 | 441.0 |
| 22 | 4.57 | 57.9 | 1.100 | 0.0116 | 581.4 |
| 23 | 4.65 | 57.8 | 1.038 | 0.0110 | 438.6 |
| 24 | 4.73 | 57.7 | 1.017 | 0.0104 | 536.6 |
| 25 | 4.81 | 57.6 | 1.017 | 0.0117 | 582.5 |
| 26 | 4.89 | 57.5 | 1.107 | 0.0101 | 590.3 |
| 27 | 4.99 | 57.4 | 1.043 | 0.0105 | 556.0 |
| 28 | 5.07 | 57.3 | 1.044 | 0.0133 | 489.9 |
| 29 | 5.15 | 57.2 | 0.965 | 0.0120 | 577.3 |
| 30 | 5.25 | 57.1 | 0.882 | 0.0136 | 514.8 |
| 31 | 5.32 | 57.0 | 0.919 | 0.0136 | 464.7 |
| 32 | 5.42 | 56.9 | 0.806 | 0.0118 | 304.5 |
| 33 | 5.51 | 56.8 | 0.804 | 0.0092 | 386.7 |
| 34 | 5.56 | 56.7 | 0.645 | 0.0114 | 257.8 |
| 35 | 5.66 | 56.6 | 0.724 | 0.0223 | 225.5 |
| 36 | 5.76 | 56.4 | 0.819 | 0.0327 | 165.6 |
| 37 | 5.85 | 56.3 | 0.752 | 0.0218 | 234.2 |
| 38 | 5.94 | 56.2 | 0.726 | 0.0489 | 165.9 |
| 39 | 6.01 | 56.1 | 0.763 | 0.0452 | 128.5 |
| 40 | 6.09 | 56.0 | 0.699 | 0.0584 | 88.4 |
| 41 | 6.18 | 55.9 | 0.670 | 0.0560 | 52.8 |
| 42 | 6.26 | 55.7 | 0.678 | 0.0563 | 46.2 |
| 43 | 6.32 | 55.7 | 0.580 | 0.0431 | 49.5 |
| 44 | 6.40 | 55.5 | 0.457 | 0.0409 | 25.8 |
| 45 | 6.49 | 55.4 | 0.425 | 0.0442 | 23.0 |
| 46 | 6.57 | 55.3 | 0.459 | 0.0450 | 22.6 |
| 47 | 6.64 | 55.2 | 0.514 | 0.0445 | 29.7 |
| 48 | 6.69 | 55.1 | 0.554 | 0.0435 | 29.8 |

The heat capacity comes to 2.76 MJ/(m³ K), and the last column to 15.8 W/(m K). The mean mode moves at 0.94 km/s and has a width of 0.023 THz, against a mean spacing between branches of 7.11/48 = 0.15 THz. Weighted by the particle conductivity, the median speed is 1.52 km/s, the median lifetime 17 ps and the median mean free path 27 nm.

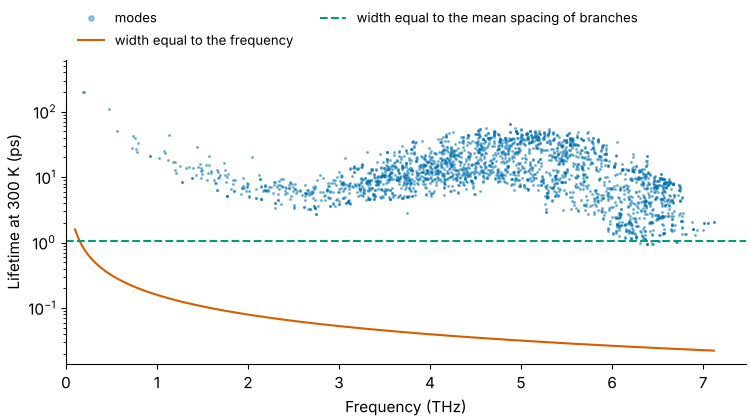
The lifetimes at 300 K of 2,500 modes of S6, picked at random from the mesh's distinct wave vectors. Modes below the dashed line overlap their neighbours, as do some above it where branches crowd. Below the solid line a mode would hardly oscillate, and none of those drawn lies there.

#### The conductivity

Conductivities are in W/(m K). x, y and z are the Cartesian axes in which the conventional cell's unit vectors are a = (0.000, −1.000, 0.000), b = (−0.866, 0.500, 0.000), c = (0.000, 0.000, −1.000).

| T (K) | xx | yy | zz | yz | xz | xy | Mean as particles | Mean between branches | Mean in total | Width ÷ frequency, capped at 100%, mean by heat capacity |
| --- | --- | --- | --- | --- | --- | --- | --- | --- | --- | --- |
| 50 | 78.800 | 78.800 | 26.152 | 0.000 | 0.007 | 0.000 | 61.212 | 0.039 | 61.251 | 0.1% |
| 100 | 47.195 | 47.195 | 11.118 | 0.000 | 0.005 | 0.000 | 35.028 | 0.141 | 35.169 | 0.1% |
| 150 | 36.703 | 36.703 | 8.019 | 0.000 | 0.004 | 0.000 | 26.931 | 0.211 | 27.142 | 0.2% |
| 200 | 30.003 | 30.003 | 6.396 | 0.000 | 0.003 | 0.000 | 21.876 | 0.258 | 22.134 | 0.3% |
| 300 | 21.919 | 21.919 | 4.653 | 0.000 | 0.002 | 0.000 | 15.843 | 0.321 | 16.164 | 0.4% |
| 400 | 17.271 | 17.271 | 3.732 | 0.000 | 0.002 | 0.000 | 12.396 | 0.363 | 12.758 | 0.6% |
| 500 | 14.269 | 14.269 | 3.167 | 0.000 | 0.002 | 0.000 | 10.176 | 0.393 | 10.569 | 0.7% |
| 600 | 12.174 | 12.174 | 2.787 | 0.000 | 0.001 | 0.000 | 8.628 | 0.416 | 9.045 | 0.9% |
| 750 | 10.000 | 10.000 | 2.406 | 0.000 | 0.001 | 0.000 | 7.025 | 0.443 | 7.468 | 1.1% |
| 900 | 8.505 | 8.505 | 2.152 | 0.000 | 0.001 | 0.000 | 5.924 | 0.463 | 6.387 | 1.3% |

At 300 K the principal values are 4.65, 21.9 and 21.9, and the terms between branches give 2% of the mean. From 300 to 600 K the mean goes as T to the power −0.84, where particles with a classical heat capacity would give −1. The value at 50 K hangs on few modes, and is the least sure.

With the heat capacity C, the mean conductivity gives the diffusivity κ/C, which sets how fast a change of temperature spreads, and the effusivity √(κC), which sets how much heat a surface takes up.

| T (K) | κ (W/(m K)) | C (MJ/(m³ K)) | Diffusivity (mm²/s) | Effusivity (W √s/(m² K)) |
| --- | --- | --- | --- | --- |
| 100 | 35.2 | 1.89 | 18.6 | 8160 |
| 300 | 16.2 | 2.76 | 5.86 | 6680 |
| 600 | 9.04 | 2.87 | 3.15 | 5090 |

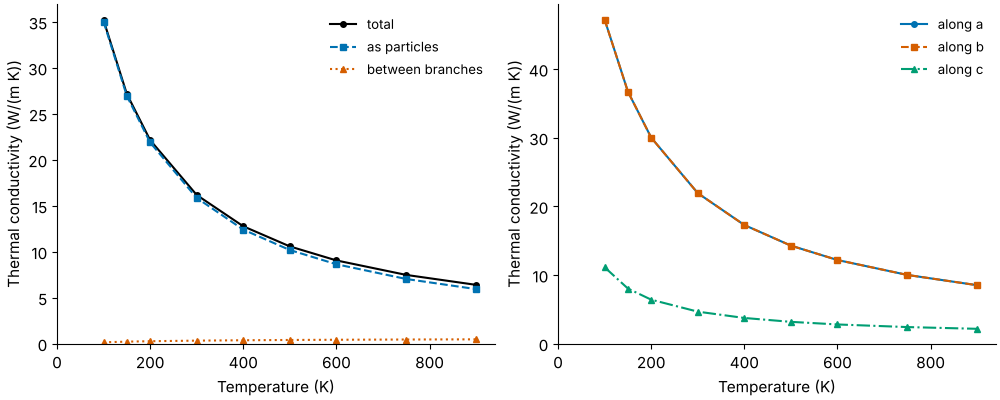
The lattice's thermal conductivity of S6, from the first run (on a mesh, with Lorentzian lines), as the mean over directions with its two parts (left), and in total along the conventional cell's axes (right).

#### Which phonons carry it

| Frequency (THz) | Particle conductivity at 300 K (mW/(m K)) |
| --- | --- |
| 0.00 to 0.36 | 52.7 |
| 0.36 to 0.71 | 124.2 |
| 0.71 to 1.07 | 312.1 |
| 1.07 to 1.42 | 283.9 |
| 1.42 to 1.78 | 647.0 |
| 1.78 to 2.14 | 282.8 |
| 2.14 to 2.49 | 441.2 |
| 2.49 to 2.85 | 458.1 |
| 2.85 to 3.20 | 841.7 |
| 3.20 to 3.56 | 1069.6 |
| 3.56 to 3.92 | 1649.1 |
| 3.92 to 4.27 | 2076.6 |
| 4.27 to 4.63 | 2056.4 |
| 4.63 to 4.98 | 1771.3 |
| 4.98 to 5.34 | 1784.3 |
| 5.34 to 5.70 | 1169.5 |
| 5.70 to 6.05 | 512.8 |
| 6.05 to 6.41 | 195.0 |
| 6.41 to 6.76 | 105.0 |
| 6.76 to 7.12 | 9.2 |

| Mean free path up to (nm) | Share of the particle conductivity |
| --- | --- |
| 1.9 | 0.4% |
| 3.9 | 1.3% |
| 7.7 | 6.0% |
| 15 | 25.8% |
| 31 | 55.2% |
| 62 | 88.2% |
| 124 | 97.6% |
| 247 | 99.0% |

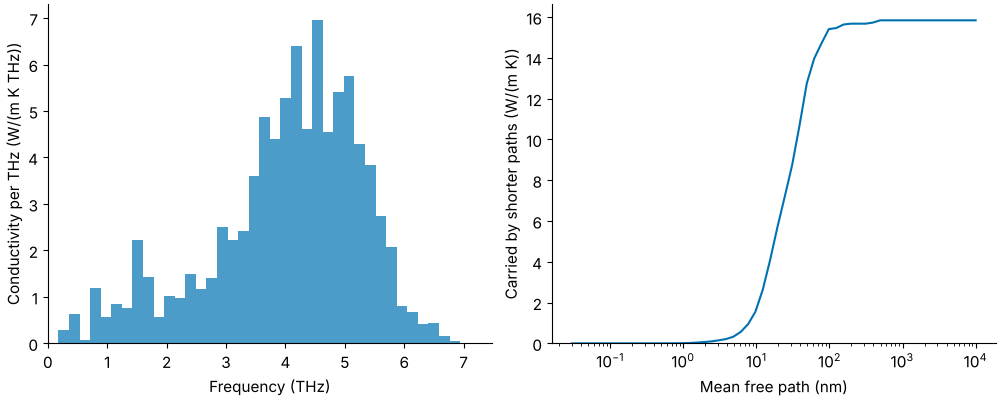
Which phonons of S6 carry the particle part of the conductivity at 300 K, by frequency (left) and accumulated over mean free path (right). Half of it comes from under 4.2 THz, and half from paths shorter than 27 nm.

Walls a distance L apart add a rate of about v/L to each mode. This is the mean conductivity with them, taking the terms between branches as unchanged, beside that of an isotopically pure crystal.

| T (K) | Large crystal | L = 10 nm | L = 30 nm | L = 100 nm | L = 1,000 nm | No isotopes |
| --- | --- | --- | --- | --- | --- | --- |
| 100 | 35.2 | 4.94 | 10.7 | 19.5 | 31.7 | 47.8 |
| 300 | 16.2 | 5.07 | 8.72 | 12.5 | 15.6 | 18.8 |
| 600 | 9.04 | 4.09 | 6.12 | 7.78 | 8.88 | 9.81 |

#### Convergence

At 300 K, as means over directions in W/(m K):

| Run | Wave vectors | Range of the constants (Å) | As particles | Between branches | Total |
| --- | --- | --- | --- | --- | --- |
| Main | 768 | 5.21 | 15.843 | 0.321 | 16.164 |
| Coarser mesh | 432 | 5.21 | 16.072 | 0.320 | 16.393 |
| Coarser mesh and shorter range | 432 | 4.28 | 19.406 | 0.304 | 19.710 |

The runs' differences give an error bar on the mean at 300 K. Where the finer mesh gives more, what a mesh misses is taken to go as its spacing.

| Source | Arithmetic | Change (W/(m K)) |
| --- | --- | --- |
| Mesh | 16.393 − 16.164 | 0.229 |
| Range of the constants | 19.710 − 16.393 | 3.317 |

The root of the sum of their squares is 3.325 W/(m K).

A finite mesh misses the longest sound waves, and relaxation times treat collisions that keep the crystal momentum as if they resisted the flow. Both tend to make the value too low, and leaving out four-phonon scattering and defects makes it too high.

### The polymorph's values

At 300 K the mean is 16 ± 3 W/(m K). That bar is the mean's alone, and covers the mesh and the range of the third-order constants, but those constants weren't tested against DFT for S6. It doesn't cover the harmonic supercell's size, four-phonon scattering, the shift of frequencies with temperature or defects, which may matter more.

At 300 K S6 conducts 21.9, 21.9 and 4.65 W/(m K) along its conventional axes a, b and c. Half of its particle part comes from mean free paths under 27 nm, and grains of 30 nm would bring the mean down to 8.72 W/(m K).

In S6 a shorter range for the third-order constants changes the value by 20%, so it isn't converged in that range. This is the lattice's part alone. If it is a metal, as in the DFT that relaxed it, the electrons carry heat too and scatter the phonons, and both are left out. The values are for a perfect crystal, and assume that the phase survives at each temperature.

The mesh misses the longest sound waves, which its part of the bar doesn't cover. In other structures that left the conductivity too low as a rule, most of all when cold.

## Inelastic neutron scattering of polymorph S6

The phonons here are calculated in the learned interatomic potential that was used for the structure search.

A neutron that creates a phonon loses that phonon's energy, so the scattering at each momentum transfer Q maps the spectrum. For one mode of angular frequency ω and eigenvector e, the strength is |Σ b·exp(−Q·U·Q/2)·(Q·e)/√m|²·(n + 1)·ħ/(2ω). Σ runs over the primitive cell's N atoms, b is the natural element's coherent scattering length in pymatgen's table, U the atom's mean square displacement, m its mass and n the mode's occupation. The dynamical matrix is taken at Q with the atoms' positions in its phases, so e already holds the phase factor through which the atoms interfere. S(Q, E) is the sum of the strengths in an energy bin, averaged over the directions of Q, and divided by N and by the bin's width. Modes under 0.1 THz are left out.

### Polymorph S6

The phonons are the learned potential's, from a supercell of 2928 atoms. In each of 40 shells of Q, 0.25 1/Å thick, 100 vectors were drawn at random. The table gives S(Q, E) in thousandths of fm² per meV and atom, averaged over ranges of Q in 1/Å. Empty rows are skipped. Below the optical modes the scattering comes from few of the vectors, and is the least sure. Warming fills the low modes, but its thermal factor also weakens every one-phonon line, so the warm spectrum can lie under the cold one at high energies.

| Energy (meV) | 20 K, Q 0 to 2 | 20 K, Q 2 to 4 | 20 K, Q 4 to 6 | 20 K, Q 6 to 8 | 20 K, Q 8 to 10 | 300 K, Q 2 to 10 |
| --- | --- | --- | --- | --- | --- | --- |
| 0.0 to 0.8 | 0.0 | 0.0 | 0.3 | 0.0 | 0.0 | 0.9 |
| 0.8 to 1.5 | 0.0 | 0.1 | 5.4 | 13.5 | 0.0 | 49.8 |
| 1.5 to 2.3 | 0.0 | 5.8 | 1.8 | 12.0 | 44.2 | 126.2 |
| 2.3 to 3.1 | 0.0 | 1.9 | 6.2 | 5.8 | 0.9 | 27.6 |
| 3.1 to 3.8 | 0.1 | 1.5 | 22.6 | 10.4 | 35.7 | 109.4 |
| 3.8 to 4.6 | 0.0 | 1.6 | 18.7 | 9.1 | 21.2 | 68.9 |
| 4.6 to 5.4 | 0.1 | 3.0 | 13.5 | 8.2 | 17.7 | 51.0 |
| 5.4 to 6.1 | 0.1 | 2.9 | 15.9 | 14.8 | 30.5 | 68.2 |
| 6.1 to 6.9 | 0.1 | 3.8 | 18.4 | 20.7 | 34.9 | 74.7 |
| 6.9 to 7.6 | 0.1 | 4.6 | 16.6 | 27.3 | 34.6 | 72.2 |
| 7.6 to 8.4 | 0.1 | 5.3 | 19.9 | 27.5 | 43.1 | 77.4 |
| 8.4 to 9.2 | 0.2 | 6.8 | 32.7 | 36.9 | 50.5 | 94.8 |
| 9.2 to 9.9 | 0.1 | 6.5 | 27.5 | 38.6 | 71.0 | 99.6 |
| 9.9 to 10.7 | 0.2 | 8.0 | 38.1 | 49.6 | 72.7 | 111.6 |
| 10.7 to 11.5 | 0.2 | 11.0 | 38.2 | 51.2 | 86.1 | 117.0 |
| 11.5 to 12.2 | 0.2 | 14.7 | 46.8 | 59.0 | 109.2 | 135.8 |
| 12.2 to 13.0 | 0.2 | 14.1 | 45.4 | 72.1 | 134.3 | 150.3 |
| 13.0 to 13.8 | 0.3 | 27.0 | 71.9 | 106.5 | 206.6 | 223.5 |
| 13.8 to 14.5 | 0.8 | 35.3 | 84.1 | 148.7 | 255.8 | 273.4 |
| 14.5 to 15.3 | 1.0 | 36.9 | 96.4 | 172.1 | 288.2 | 299.9 |
| 15.3 to 16.1 | 1.1 | 34.3 | 90.3 | 180.4 | 245.9 | 270.2 |
| 16.1 to 16.8 | 1.3 | 44.3 | 117.4 | 209.7 | 343.4 | 341.6 |
| 16.8 to 17.6 | 1.7 | 38.1 | 109.8 | 212.9 | 306.9 | 308.4 |
| 17.6 to 18.4 | 1.5 | 35.3 | 100.5 | 189.4 | 291.2 | 276.6 |
| 18.4 to 19.1 | 2.1 | 35.6 | 95.1 | 185.8 | 293.1 | 266.3 |
| 19.1 to 19.9 | 2.4 | 33.1 | 91.3 | 166.2 | 272.3 | 240.8 |
| 19.9 to 20.6 | 3.2 | 30.2 | 84.2 | 149.5 | 255.4 | 216.5 |
| 20.6 to 21.4 | 3.6 | 28.4 | 78.8 | 155.5 | 252.7 | 211.2 |
| 21.4 to 22.2 | 3.9 | 31.6 | 70.1 | 150.0 | 230.1 | 192.1 |
| 22.2 to 22.9 | 4.8 | 30.3 | 84.5 | 169.3 | 239.2 | 205.8 |
| 22.9 to 23.7 | 4.5 | 26.4 | 71.1 | 138.6 | 223.3 | 177.3 |
| 23.7 to 24.5 | 5.4 | 21.4 | 56.8 | 113.5 | 188.6 | 143.3 |
| 24.5 to 25.2 | 6.8 | 22.6 | 49.4 | 116.2 | 179.7 | 134.3 |
| 25.2 to 26.0 | 7.0 | 22.3 | 51.6 | 124.0 | 201.2 | 141.9 |
| 26.0 to 26.8 | 9.6 | 27.8 | 68.0 | 154.7 | 248.9 | 177.1 |
| 26.8 to 27.5 | 10.8 | 25.4 | 65.0 | 139.4 | 237.9 | 163.8 |
| 27.5 to 28.3 | 3.7 | 7.7 | 18.1 | 39.9 | 74.0 | 47.5 |
| 28.3 to 29.1 | 0.6 | 1.5 | 3.3 | 6.7 | 13.3 | 7.8 |
| 29.1 to 29.8 | 0.1 | 0.3 | 0.8 | 1.4 | 2.5 | 1.6 |

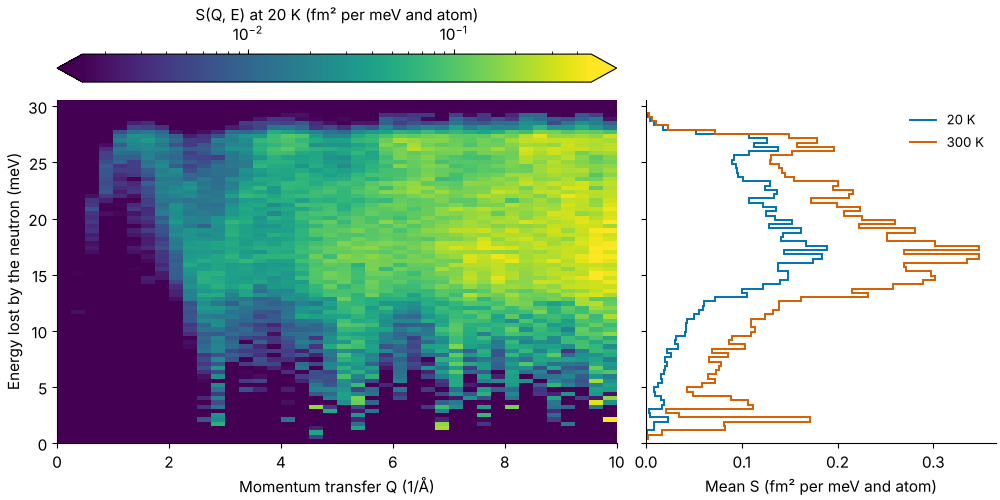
The coherent one-phonon scattering by a powder of S6 at 20 K (left, on a logarithmic scale), and its mean over Q from 2 to 10 1/Å at two temperatures (right). The speckle comes from sampling 100 vectors in each shell of Q.

These are the peaks of the mean spectrum at 20 K. A peak is a bin, 0.38 meV wide, that stands over three combined standard errors above the dip between it and any higher one. The search starts after the first bin that lies wholly above 0.1 THz, and at most the ten highest are listed.

| Energy (meV) | THz | S (fm² per meV and atom) | Standard error of S over ten batches of directions |
| --- | --- | --- | --- |
| 16.6 | 4.02 | 0.1835 | ±0.0060 |
| 17.4 | 4.21 | 0.1894 | ±0.0056 |
| 19.7 | 4.76 | 0.1526 | ±0.0045 |
| 22.4 | 5.41 | 0.1372 | ±0.0048 |
| 26.2 | 6.33 | 0.1375 | ±0.0051 |

### Limits

The bars cover the sampling alone. Incoherent scattering, absorption, scattering by several phonons and the modes' widths are left out, as is which Q and E an instrument can reach.

## Powder patterns and thermal motion of polymorph S6

DFT here is VASP in r²SCAN+rVV10.

The phonons here are calculated in the learned interatomic potential that was used for the structure search.

A powder pattern is how a laboratory would recognise the phase. The lines' places follow from the cell by Bragg's law, λ = 2d sin θ, and their strengths from the structure factor F = Σ f·exp(−2π² g·U·g)·exp(2πi g·r), summed over the atoms. Here g is the reciprocal vector of length 1/d, r an atom's place, U its tensor of mean square displacements, and f its scattering strength. For X-rays f starts at the atomic number and falls with sin θ/λ, and for neutrons it's a fixed length, which doesn't grow with the atomic number. Both come from standard tables for neutral, natural atoms. The wavelength is set to λ = 1.5406 Å (copper Kα₁) throughout.

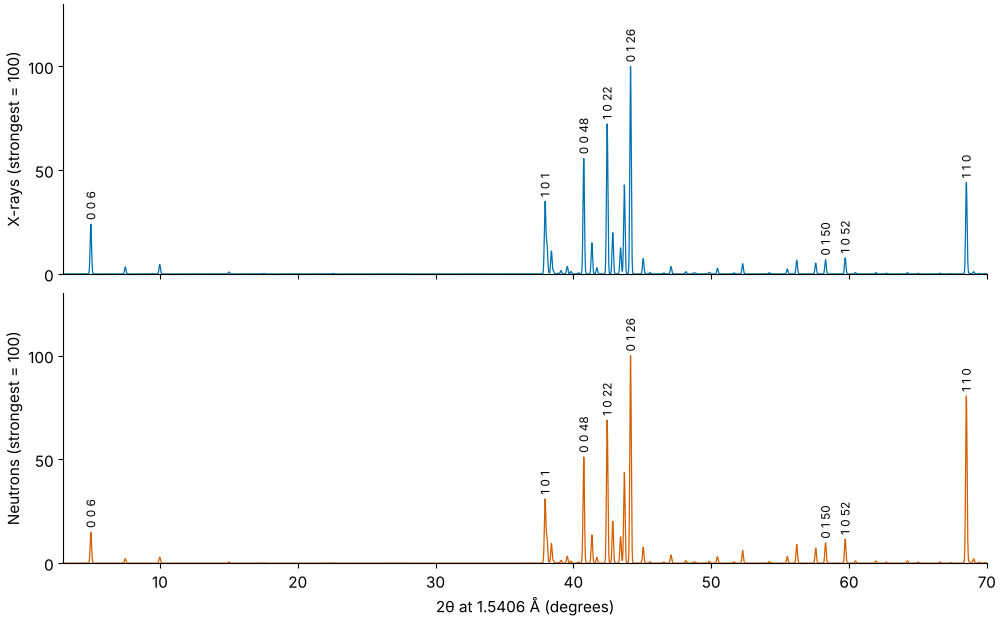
The calculated powder pattern of S6, for X-rays (top) and neutrons (bottom). Lines are given a full width of 0.12°, and some strong peaks are labelled, in the conventional cell of S6, by the reflection that adds the most at their top.

### Polymorph S6

DFT's static cell, in R3m, has a = 2.732, b = 2.732 and c = 105.902 Å, with α = 90.0°, β = 90.0° and γ = 120.0°. The thermal strain comes from the learned potential's phonons in twelve strained cells. To first order it is the elastic compliance times Σ E·γ/V, where E is a mode's energy with its zero-point part, γ its Grüneisen tensor and V the volume. At 300 K that gives 0.20%, 0.20% and 0.27% along a, b and c. The cell then has a = 2.737, b = 2.737 and c = 106.189 Å, with α = 90.0°, β = 90.0° and γ = 120.0°, which is 0.7% larger in volume. The fractional coordinates are left as DFT's.

#### Thermal motion

An atom of mass m has U = Σ E·e·e*/(m·ω²), averaged over the mesh's wave vectors and summed over the branches, where E is a mode's energy with its zero-point part and e the atom's part of its eigenvector. These come from the learned potential's harmonic phonons, on a mesh of 24×24×2. A finite mesh misses a little of the longest waves' motion. At 300 K the distinct sites have the following, in Å², with B = 8π²U for the mean.

| Element and Wyckoff letter | x | y | z | Least U | Middle | Greatest | Mean U | B |
| --- | --- | --- | --- | --- | --- | --- | --- | --- |
| Pd a | 0.3333 | 0.6667 | 0.8570 | 0.0047 | 0.0052 | 0.0052 | 0.0050 | 0.40 |
| Pd a | 0.3330 | 0.6660 | 0.8137 | 0.0032 | 0.0037 | 0.0037 | 0.0036 | 0.28 |
| Pd a | 0.9998 | 0.9995 | 0.8353 | 0.0044 | 0.0048 | 0.0048 | 0.0046 | 0.37 |
| Pd a | 0.9991 | 0.9982 | 0.8786 | 0.0046 | 0.0048 | 0.0048 | 0.0047 | 0.38 |
| Pd a | 0.6648 | 0.3296 | 0.9002 | 0.0044 | 0.0049 | 0.0049 | 0.0048 | 0.38 |
| Pd a | 0.9985 | 0.9970 | 0.9220 | 0.0033 | 0.0039 | 0.0039 | 0.0037 | 0.29 |
| Os a | 0.6657 | 0.3314 | 0.0243 | 0.0017 | 0.0017 | 0.0018 | 0.0018 | 0.14 |
| Os a | 0.3320 | 0.6640 | 0.9632 | 0.0017 | 0.0017 | 0.0019 | 0.0018 | 0.14 |
| Os a | 0.6654 | 0.3308 | 0.9835 | 0.0018 | 0.0018 | 0.0019 | 0.0018 | 0.15 |
| Os a | 0.3322 | 0.6644 | 0.0040 | 0.0018 | 0.0018 | 0.0019 | 0.0018 | 0.14 |
| Os a | 0.9996 | 0.9992 | 0.7725 | 0.0017 | 0.0017 | 0.0019 | 0.0018 | 0.14 |
| Os a | 0.6659 | 0.3318 | 0.7113 | 0.0017 | 0.0017 | 0.0018 | 0.0018 | 0.14 |
| Os a | 0.9994 | 0.9987 | 0.7317 | 0.0018 | 0.0018 | 0.0019 | 0.0018 | 0.14 |
| Os a | 0.6662 | 0.3324 | 0.7522 | 0.0018 | 0.0018 | 0.0019 | 0.0018 | 0.14 |
| Os a | 0.6663 | 0.3327 | 0.7924 | 0.0023 | 0.0025 | 0.0025 | 0.0025 | 0.19 |
| Os a | 0.6653 | 0.3306 | 0.9433 | 0.0023 | 0.0025 | 0.0025 | 0.0025 | 0.20 |

| T (K) | Mean U of Pd | Mean U of Os |
| --- | --- | --- |
| 0 | 0.0012 | 0.0006 |
| 100 | 0.0018 | 0.0008 |
| 200 | 0.0030 | 0.0013 |
| 300 | 0.0044 | 0.0019 |
| 400 | 0.0058 | 0.0025 |
| 600 | 0.0086 | 0.0038 |
| 900 | 0.0129 | 0.0056 |

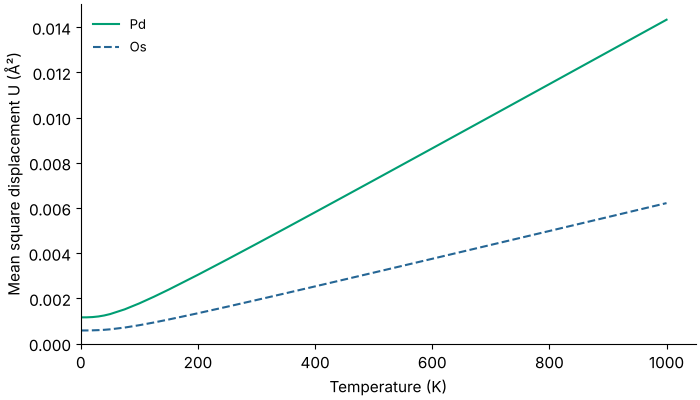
The harmonic mean square displacement along one direction in S6, averaged over directions and over each element's atoms. What remains at 0 K is zero-point motion.

#### The strongest X-ray line, worked through

For 0 1 26, d = 2.0497 Å, so 2θ = 44.15° and sin θ/λ = 0.2439 per Å. Each element's sum is over its atoms in the calculated cell of 16, and holds their phases and thermal factors.

| Element | f (electrons) | Sum, real part | Imaginary part |
| --- | --- | --- | --- |
| Pd | 34.64 | 3.854 | −2.958 |
| Os | 60.97 | 7.499 | −2.256 |

Adding f times each sum gives |F| = 637.6 electrons. The line's strength is |F|² times the number of equivalent reflections, 6, times the Lorentz and polarisation factor (1 + cos²2θ)/(sin²θ·cos θ) = 11.6. Neutrons have the same form without the factor 1 + cos²2θ.

#### Lines

From 2θ = 3.1° to 70°, 36 distinct reflections reach 1% of the strongest for X-rays or for neutrons. Reflections that overlap are listed apart.

| h k l | d (Å) | 2θ (°) | Equivalents | X-ray F (electrons) | X-ray strength (strongest = 100) | Neutron F (fm) | Neutron strength (strongest = 100) |
| --- | --- | --- | --- | --- | --- | --- | --- |
| 0 0 6 | 17.6981 | 4.99 | 2 | 56.7 | 24.0 | 8.9 | 14.9 |
| 0 0 9 | 11.7987 | 7.49 | 2 | 32.1 | 3.4 | 5.1 | 2.1 |
| 0 0 12 | 8.8491 | 9.99 | 2 | 49.8 | 4.6 | 7.9 | 2.9 |
| 1 0 1 | 2.3698 | 37.94 | 6 | 258.7 | 23.1 | 44.1 | 20.7 |
| 0 1 2 | 2.3678 | 37.97 | 6 | 195.9 | 13.2 | 33.0 | 11.5 |
| 1 0 4 | 2.3610 | 38.08 | 6 | 194.2 | 12.9 | 32.1 | 10.8 |
| 0 0 45 | 2.3597 | 38.10 | 2 | 96.2 | 1.1 | 14.7 | 0.8 |
| 1 0 7 | 2.3419 | 38.41 | 6 | 181.4 | 11.0 | 30.3 | 9.5 |
| 0 1 8 | 2.3331 | 38.56 | 6 | 63.2 | 1.3 | 10.3 | 1.1 |
| 0 1 11 | 2.3017 | 39.11 | 6 | 71.1 | 1.6 | 11.6 | 1.4 |
| 1 0 13 | 2.2764 | 39.56 | 6 | 107.5 | 3.6 | 18.3 | 3.3 |
| 0 1 14 | 2.2621 | 39.82 | 6 | 62.3 | 1.2 | 10.2 | 1.0 |
| 0 0 48 | 2.2123 | 40.75 | 2 | 751.3 | 55.4 | 127.9 | 50.9 |
| 1 0 19 | 2.1821 | 41.34 | 6 | 229.5 | 15.0 | 38.6 | 13.6 |
| 0 1 20 | 2.1641 | 41.70 | 6 | 104.2 | 3.0 | 17.6 | 2.8 |
| 1 0 22 | 2.1276 | 42.45 | 6 | 518.8 | 72.3 | 89.1 | 69.0 |
| 0 1 23 | 2.1083 | 42.86 | 6 | 274.8 | 19.9 | 48.6 | 20.1 |
| 0 0 51 | 2.0821 | 43.43 | 2 | 383.9 | 12.5 | 67.6 | 12.7 |
| 1 0 25 | 2.0698 | 43.70 | 6 | 412.8 | 42.9 | 72.7 | 43.6 |
| 0 1 26 | 2.0497 | 44.15 | 6 | 637.6 | 100.0 | 111.1 | 100.0 |
| 1 0 28 | 2.0099 | 45.07 | 6 | 177.3 | 7.4 | 31.3 | 7.6 |
| 0 1 32 | 1.9285 | 47.09 | 6 | 129.6 | 3.6 | 23.2 | 3.9 |
| 1 0 34 | 1.8880 | 48.16 | 6 | 74.3 | 1.1 | 13.2 | 1.2 |
| 0 1 38 | 1.8073 | 50.46 | 6 | 121.0 | 2.7 | 22.0 | 3.1 |
| 0 1 41 | 1.7483 | 52.29 | 6 | 171.7 | 4.9 | 31.6 | 6.1 |
| 1 0 46 | 1.6537 | 55.53 | 6 | 128.8 | 2.4 | 24.2 | 3.2 |
| 0 1 47 | 1.6351 | 56.21 | 6 | 215.7 | 6.6 | 40.7 | 9.0 |
| 1 0 49 | 1.5993 | 57.59 | 6 | 196.4 | 5.2 | 37.3 | 7.3 |
| 0 1 50 | 1.5815 | 58.30 | 6 | 228.9 | 6.9 | 43.7 | 9.8 |
| 1 0 52 | 1.5470 | 59.73 | 6 | 250.8 | 7.8 | 48.5 | 11.6 |
| 0 1 53 | 1.5299 | 60.46 | 6 | 75.4 | 0.7 | 14.7 | 1.0 |
| 1 0 55 | 1.4969 | 61.94 | 6 | 75.9 | 0.7 | 14.9 | 1.0 |
| 1 0 58 | 1.4489 | 64.23 | 6 | 80.0 | 0.7 | 15.9 | 1.1 |
| 1 1 0 | 1.3685 | 68.51 | 6 | 679.3 | 42.5 | 138.7 | 77.8 |
| 1 1 3 | 1.3674 | 68.57 | 12 | 126.7 | 2.9 | 25.0 | 5.1 |
| 1 0 64 | 1.3592 | 69.04 | 6 | 103.5 | 1.0 | 21.6 | 1.9 |

### Limits

Texture, absorption, anomalous scattering and diffuse scattering are left out.

## Local structure and the atoms' vibrations of polymorph S6

The phonons here are calculated in the learned interatomic potential that was used for the structure search.

Total scattering and X-ray absorption fine structure see distances between atoms, blurred by vibration. Neighbours tend to move together, so the blur is less than their separate motions would give. For two atoms joined by the unit vector d, the mean square relative displacement is σ² = d·U₁·d + d·U₂·d − 2⟨(d·u₁)(d·u₂)⟩, where U is an atom's own mean square displacement and the last term is summed over all the phonons with their phases.

### Polymorph S6

The phonons are the learned potential's, from a supercell of 2928 atoms and a mesh of 24×24×2 wave vectors. Distances are those of its static structure, with no thermal expansion.

#### Near contacts

Each row is a set of contacts that symmetry makes equal, in the first shell of its two elements. Two elements are listed if their shortest distance is within 1.25 times the larger of their nearest-neighbour distances. A shell ends at the widest gap in their distances that begins within 1.35 times the shortest. σ² is in Å². The last column is the share of the two atoms' separate motion at 300 K that their moving together removes.

| Pair | Length (Å) | In the primitive cell | σ² at 20 K | σ² at 100 K | σ² at 200 K | σ² at 300 K | σ² at 450 K | σ² at 600 K | Correlation |
| --- | --- | --- | --- | --- | --- | --- | --- | --- | --- |
| Pd–Pd | 2.732 | 3 | 0.0020 | 0.0026 | 0.0042 | 0.0059 | 0.0087 | 0.0115 | 43% |
| Pd–Pd | 2.732 | 3 | 0.0018 | 0.0022 | 0.0033 | 0.0047 | 0.0068 | 0.0090 | 37% |
| Pd–Pd | 2.732 | 3 | 0.0019 | 0.0025 | 0.0040 | 0.0057 | 0.0083 | 0.0109 | 41% |
| Pd–Pd | 2.732 | 3 | 0.0019 | 0.0025 | 0.0039 | 0.0056 | 0.0082 | 0.0108 | 42% |
| Pd–Pd | 2.732 | 3 | 0.0019 | 0.0025 | 0.0040 | 0.0057 | 0.0083 | 0.0110 | 42% |
| Pd–Pd | 2.732 | 3 | 0.0018 | 0.0022 | 0.0035 | 0.0049 | 0.0071 | 0.0094 | 38% |
| Pd–Pd | 2.761 | 3 | 0.0020 | 0.0026 | 0.0043 | 0.0061 | 0.0090 | 0.0118 | 36% |
| Pd–Pd | 2.763 | 3 | 0.0020 | 0.0026 | 0.0042 | 0.0060 | 0.0088 | 0.0116 | 36% |
| Pd–Pd | 2.771 | 3 | 0.0019 | 0.0025 | 0.0039 | 0.0056 | 0.0081 | 0.0107 | 30% |
| Pd–Pd | 2.775 | 3 | 0.0020 | 0.0027 | 0.0044 | 0.0063 | 0.0092 | 0.0122 | 33% |
| Pd–Pd | 2.784 | 3 | 0.0020 | 0.0025 | 0.0041 | 0.0058 | 0.0085 | 0.0113 | 28% |
| Pd–Os | 2.748 | 3 | 0.0015 | 0.0019 | 0.0030 | 0.0042 | 0.0061 | 0.0081 | 28% |
| Pd–Os | 2.753 | 3 | 0.0015 | 0.0019 | 0.0030 | 0.0043 | 0.0063 | 0.0084 | 27% |
| Os–Os | 2.640 | 3 | 0.0010 | 0.0012 | 0.0018 | 0.0026 | 0.0038 | 0.0050 | 39% |
| Os–Os | 2.642 | 3 | 0.0010 | 0.0012 | 0.0018 | 0.0026 | 0.0038 | 0.0050 | 39% |
| Os–Os | 2.671 | 3 | 0.0010 | 0.0011 | 0.0017 | 0.0024 | 0.0034 | 0.0045 | 34% |
| Os–Os | 2.672 | 3 | 0.0010 | 0.0011 | 0.0017 | 0.0024 | 0.0034 | 0.0045 | 36% |
| Os–Os | 2.673 | 3 | 0.0010 | 0.0011 | 0.0017 | 0.0024 | 0.0035 | 0.0046 | 34% |
| Os–Os | 2.673 | 3 | 0.0010 | 0.0011 | 0.0017 | 0.0024 | 0.0035 | 0.0046 | 36% |
| Os–Os | 2.673 | 3 | 0.0010 | 0.0011 | 0.0017 | 0.0024 | 0.0035 | 0.0046 | 34% |
| Os–Os | 2.686 | 3 | 0.0010 | 0.0012 | 0.0018 | 0.0025 | 0.0036 | 0.0048 | 33% |
| Os–Os | 2.687 | 3 | 0.0010 | 0.0012 | 0.0018 | 0.0025 | 0.0036 | 0.0048 | 33% |
| Os–Os | 2.732 | 3 | 0.0010 | 0.0012 | 0.0019 | 0.0026 | 0.0038 | 0.0051 | 23% |
| Os–Os | 2.732 | 3 | 0.0010 | 0.0012 | 0.0018 | 0.0025 | 0.0037 | 0.0049 | 27% |
| Os–Os | 2.732 | 3 | 0.0010 | 0.0013 | 0.0020 | 0.0028 | 0.0040 | 0.0053 | 23% |
| Os–Os | 2.732 | 3 | 0.0010 | 0.0012 | 0.0019 | 0.0027 | 0.0039 | 0.0052 | 23% |
| Os–Os | 2.732 | 3 | 0.0010 | 0.0012 | 0.0018 | 0.0025 | 0.0037 | 0.0049 | 26% |
| Os–Os | 2.732 | 3 | 0.0010 | 0.0012 | 0.0019 | 0.0026 | 0.0038 | 0.0051 | 23% |
| Os–Os | 2.732 | 3 | 0.0010 | 0.0012 | 0.0019 | 0.0027 | 0.0039 | 0.0052 | 23% |
| Os–Os | 2.732 | 3 | 0.0010 | 0.0013 | 0.0019 | 0.0028 | 0.0040 | 0.0053 | 23% |
| Os–Os | 2.732 | 3 | 0.0013 | 0.0017 | 0.0028 | 0.0040 | 0.0059 | 0.0078 | 20% |
| Os–Os | 2.732 | 3 | 0.0013 | 0.0017 | 0.0028 | 0.0040 | 0.0059 | 0.0079 | 21% |

Where a shell is narrow, a measurement sees its thermal σ² and the static variance of its lengths added together. By kind, and split at any gap of over 0.2 Å, these are:

| Pair | Contacts in the primitive cell | Mean length (Å) | Static variance (Å²) | Thermal σ² at 20 K (Å²) | At 300 K | Range of lengths (Å) | Range of σ² at 300 K |
| --- | --- | --- | --- | --- | --- | --- | --- |
| Pd–Pd | 33 | 2.750 | 0.0004 | 0.0019 | 0.0057 | 2.732 to 2.784 | 0.0047 to 0.0063 |
| Pd–Os | 6 | 2.751 | 0.0000 | 0.0015 | 0.0043 | 2.748 to 2.753 | 0.0042 to 0.0043 |
| Os–Os | 57 | 2.702 | 0.0011 | 0.0010 | 0.0027 | 2.640 to 2.732 | 0.0024 to 0.0040 |

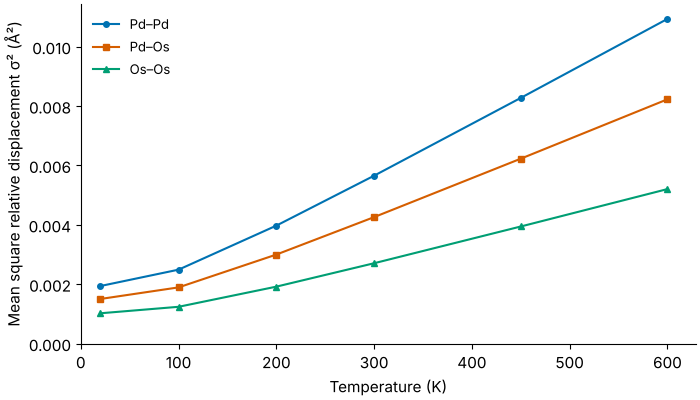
The mean σ² of each kind of near contact in S6. A stiff bond has a small value that rises slowly.

#### Pair distribution

Every pair within 13.5 Å adds a Gaussian of variance σ² at its distance. With ρᵢⱼ(r) the pairs of two elements per Å and per atom, each counted from both of its atoms, ρ the atoms per Å³ and w an element's weight, G(r) = Σ wᵢ·wⱼ·ρᵢⱼ(r)/(⟨w⟩²·r) − 4πr·ρ. Here ρ = 1/14.247. For X-rays w is taken as the atomic number, and for neutrons it is the natural element's scattering length in pymatgen's table. At 300 K, in 1/Å²:

| r (Å) | X-rays | neutrons |
| --- | --- | --- |
| 1.20 | −1.06 | −1.06 |
| 1.30 | −1.15 | −1.15 |
| 1.40 | −1.23 | −1.23 |
| 1.50 | −1.32 | −1.32 |
| 1.60 | −1.41 | −1.41 |
| 1.70 | −1.50 | −1.50 |
| 1.80 | −1.59 | −1.59 |
| 1.90 | −1.68 | −1.68 |
| 2.00 | −1.76 | −1.76 |
| 2.10 | −1.85 | −1.85 |
| 2.20 | −1.94 | −1.94 |
| 2.30 | −2.03 | −2.03 |
| 2.40 | −2.12 | −2.12 |
| 2.50 | −2.09 | −2.09 |
| 2.60 | 4.88 | 5.11 |
| 2.70 | 24.98 | 25.64 |
| 2.80 | 8.16 | 8.04 |
| 2.90 | −1.77 | −1.84 |
| 3.00 | −2.62 | −2.62 |
| 3.10 | −2.73 | −2.73 |
| 3.20 | −2.82 | −2.82 |
| 3.30 | −2.91 | −2.91 |
| 3.40 | −3.00 | −3.00 |
| 3.50 | −3.09 | −3.09 |
| 3.60 | −3.16 | −3.16 |
| 3.70 | −2.10 | −2.07 |
| 3.80 | 5.96 | 6.25 |
| 3.90 | 1.46 | 1.44 |
| 4.00 | −2.77 | −2.84 |
| 4.10 | −3.53 | −3.54 |
| 4.20 | −3.32 | −3.30 |
| 4.30 | −1.76 | −1.66 |
| 4.40 | −3.07 | −3.04 |
| 4.50 | −3.51 | −3.55 |
| 4.60 | 1.80 | 1.83 |
| 4.70 | 21.14 | 21.70 |
| 4.80 | 5.82 | 5.72 |
| 4.90 | −3.19 | −3.28 |
| 5.00 | −2.04 | −1.94 |
| 5.10 | 6.35 | 6.86 |
| 5.20 | −0.84 | −0.76 |
| 5.30 | −2.52 | −2.69 |
| 5.40 | 1.26 | 1.21 |
| 5.50 | 2.18 | 2.28 |
| 5.60 | −4.06 | −4.09 |
| 5.70 | −4.96 | −4.97 |
| 5.80 | −5.11 | −5.11 |
| 5.90 | −4.87 | −4.88 |
| 6.00 | 0.70 | 0.76 |
| 6.10 | 8.42 | 8.61 |
| 6.20 | −1.93 | −2.07 |
| 6.30 | −3.09 | −3.04 |
| 6.40 | 3.24 | 3.64 |
| 6.50 | −2.31 | −2.29 |
| 6.60 | 0.57 | 0.63 |
| 6.70 | 3.32 | 3.50 |
| 6.80 | −4.06 | −4.11 |
| 6.90 | −0.70 | −0.53 |
| 7.00 | 1.90 | 2.08 |
| 7.10 | 1.17 | 1.05 |
| 7.20 | 20.93 | 21.43 |
| 7.30 | 5.22 | 5.22 |
| 7.40 | −5.02 | −5.13 |
| 7.50 | −5.71 | −5.78 |
| 7.60 | −4.43 | −4.42 |
| 7.70 | 0.93 | 1.16 |
| 7.80 | −3.71 | −3.70 |
| 7.90 | −5.63 | −5.71 |
| 8.00 | −5.21 | −5.35 |

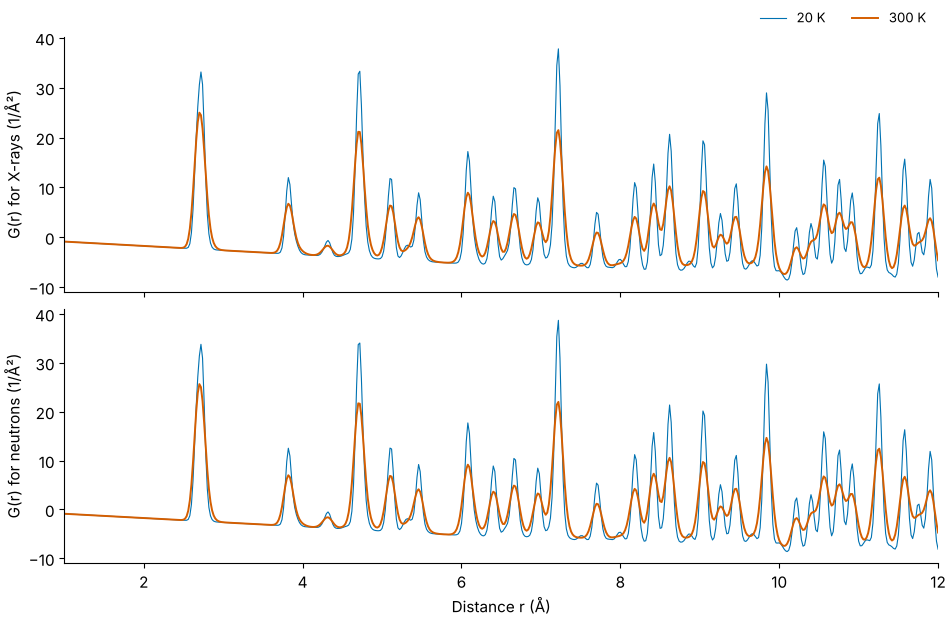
The reduced pair distribution function of S6 at 20 and 300 K, weighted for X-rays and for neutrons. The peaks' widths come from harmonic vibration alone, with no instrument's blur.

#### Kinetic energies and isotopes

An atom's kinetic energy K is half of its share of every mode's energy, and its mean force constant is its mass times its mean square angular frequency. K exceeds the classical 3kT/2 by an amount that, when hot, goes as the force constant over the mass, so among one element's sites the stiffest draws the heavy isotopes most. Modes too soft to count elsewhere are given their classical energy here. For a nominal isotope one unit heavier than the element's mean mass m, whether or not it has one, ln β = (K/kT − 3/2)/(m + 1), to first order in the mass. For the first site below at 300 K that is (40.512/25.852 − 1.5)/(106.42 + 1) = 0.62×10⁻³. Between two phases at equilibrium the difference of their 1000 ln β is the vibrational part of the fractionation, per thousand. In the heaviest elements the nucleus's size matters more.

| Element | Atoms | Nearest neighbour (Å) | K at 20 K (meV) | K at 300 K | K at 600 K | Force constant (N/m) | 1000 ln β at 300 K | At 600 K |
| --- | --- | --- | --- | --- | --- | --- | --- | --- |
| Pd | 1 | 2.732 | 13.644 | 40.512 | 78.431 | 148 | 0.62 | 0.16 |
| Pd | 1 | 2.732 | 15.425 | 40.933 | 78.645 | 184 | 0.78 | 0.20 |
| Pd | 1 | 2.732 | 13.841 | 40.547 | 78.449 | 151 | 0.64 | 0.16 |
| Pd | 1 | 2.732 | 14.064 | 40.613 | 78.482 | 157 | 0.66 | 0.17 |
| Pd | 1 | 2.732 | 13.817 | 40.546 | 78.448 | 151 | 0.64 | 0.16 |
| Pd | 1 | 2.732 | 15.071 | 40.840 | 78.597 | 176 | 0.74 | 0.19 |
| Os | 1 | 2.671 | 15.882 | 41.012 | 78.684 | 341 | 0.45 | 0.11 |
| Os | 1 | 2.640 | 16.250 | 41.124 | 78.741 | 359 | 0.47 | 0.12 |
| Os | 1 | 2.673 | 15.556 | 40.922 | 78.638 | 328 | 0.43 | 0.11 |
| Os | 1 | 2.673 | 15.644 | 40.943 | 78.649 | 331 | 0.44 | 0.11 |
| Os | 1 | 2.642 | 16.230 | 41.117 | 78.738 | 358 | 0.47 | 0.12 |
| Os | 1 | 2.671 | 15.875 | 41.010 | 78.683 | 341 | 0.45 | 0.11 |
| Os | 1 | 2.673 | 15.641 | 40.942 | 78.648 | 331 | 0.44 | 0.11 |
| Os | 1 | 2.672 | 15.574 | 40.927 | 78.641 | 328 | 0.43 | 0.11 |
| Os | 1 | 2.642 | 13.252 | 40.352 | 78.349 | 240 | 0.32 | 0.08 |
| Os | 1 | 2.640 | 13.256 | 40.354 | 78.350 | 240 | 0.32 | 0.08 |

### Limits

The motion is harmonic, so the peaks are symmetric. These values have no error bar of their own.

## Optical properties of Os5Pd3 in polymorph S6

It is one ordered structure, in space group R3m.

#### Set-up

The cell has 16 atoms, and these vectors in Å, which fix the axes x, y and z and all fractional coordinates: a₁ = (2.3655, -1.3659, 0.0000); a₂ = (2.3655, 1.3659, 0.0000); a₃ = (0.7790, -1.3659, 35.3008). The ground state is that of r²SCAN+rVV10 in VASP, at 600 eV on a 14×14×1 mesh, with 268 valence electrons.

```
       N       E                     dE             d eps       ncg     rms          rms(c)
DAV:   1    -0.807025835001E+04   -0.80703E+04   -0.65308E+04 56709   0.105E+03    0.559E+02
DAV:   2    -0.967071917221E+03    0.71032E+04   -0.72885E+04 55654   0.154E+03    0.471E+02
DAV:   3    -0.773476470751E+03    0.19360E+03   -0.17356E+04 53336   0.700E+02    0.252E+02
DAV:   4    -0.672704942102E+03    0.10077E+03   -0.57863E+03 51120   0.326E+02    0.163E+02
DAV:   5    -0.685937823040E+03   -0.13233E+02   -0.18171E+03 47304   0.232E+02    0.155E+02
DAV:   6    -0.721861143043E+03   -0.35923E+02   -0.49166E+02 47704   0.902E+01    0.160E+02
DAV:   7    -0.688963427711E+03    0.32898E+02   -0.18011E+02 44032   0.608E+01    0.142E+02
DAV:   8    -0.704706776623E+03   -0.15743E+02   -0.25837E+02 46744   0.775E+01    0.115E+02
DAV:   9    -0.703385475831E+03    0.13213E+01   -0.42617E+01 44792   0.263E+01    0.108E+02
DAV:  10    -0.704676449980E+03   -0.12910E+01   -0.59327E+01 46320   0.378E+01    0.927E+01
DAV:  11    -0.676695795466E+03    0.27981E+02   -0.59939E+01 45670   0.265E+01    0.663E+01
DAV:  12    -0.680723931168E+03   -0.40281E+01   -0.81139E+01 43744   0.436E+01    0.742E+01
DAV:  13    -0.672986103145E+03    0.77378E+01   -0.40625E+01 43944   0.315E+01    0.683E+01
DAV:  14    -0.671305671300E+03    0.16804E+01   -0.11713E+01 43435   0.182E+01    0.717E+01
DAV:  15    -0.670437204671E+03    0.86847E+00   -0.27190E+00 47824   0.679E+00    0.691E+01
DAV:  16    -0.672838755874E+03   -0.24016E+01   -0.26754E+01 47016   0.252E+01    0.524E+01
DAV:  17    -0.672892615922E+03   -0.53860E-01   -0.36052E+00 45739   0.102E+01    0.461E+01
DAV:  18    -0.674051281716E+03   -0.11587E+01   -0.79754E+00 46008   0.205E+01    0.385E+01
DAV:  19    -0.673253785108E+03    0.79750E+00   -0.26299E+01 49168   0.209E+01    0.211E+01
DAV:  20    -0.671873511944E+03    0.13803E+01   -0.22362E+00 44704   0.696E+00    0.191E+01
DAV:  21    -0.671758060778E+03    0.11545E+00   -0.50533E-01 47200   0.477E+00    0.180E+01
DAV:  22    -0.670305055114E+03    0.14530E+01   -0.46385E+00 47224   0.779E+00    0.170E+01
DAV:  23    -0.667650783429E+03    0.26543E+01   -0.23677E+00 48384   0.951E+00    0.161E+01
DAV:  24    -0.667402988981E+03    0.24779E+00   -0.49725E-01 46248   0.422E+00    0.153E+01
DAV:  25    -0.667727638672E+03   -0.32465E+00   -0.83031E-02 43848   0.196E+00    0.158E+01
DAV:  26    -0.665290585435E+03    0.24371E+01   -0.21480E+00 48112   0.125E+01    0.952E+00
DAV:  27    -0.664994760202E+03    0.29583E+00   -0.54310E+00 47608   0.118E+01    0.926E+00
DAV:  28    -0.664569307100E+03    0.42545E+00   -0.17741E+00 44354   0.534E+00    0.716E+00
DAV:  29    -0.664537833605E+03    0.31473E-01   -0.38860E-01 45512   0.297E+00    0.589E+00
DAV:  30    -0.664513034543E+03    0.24799E-01   -0.47373E-02 42808   0.116E+00    0.584E+00
DAV:  31    -0.664502661048E+03    0.10373E-01   -0.14333E-02 49016   0.654E-01    0.564E+00
DAV:  32    -0.664441633549E+03    0.61027E-01   -0.13246E-01 47767   0.214E+00    0.517E+00
DAV:  33    -0.664306016985E+03    0.13562E+00   -0.55496E-01 49384   0.356E+00    0.392E+00
DAV:  34    -0.664322142753E+03   -0.16126E-01   -0.36204E-01 49187   0.277E+00    0.397E+00
DAV:  35    -0.664361169205E+03   -0.39026E-01   -0.11651E-01 48008   0.210E+00    0.428E+00
DAV:  36    -0.664359273896E+03    0.18953E-02   -0.20138E-02 44793   0.664E-01    0.409E+00
DAV:  37    -0.664273256174E+03    0.86018E-01   -0.93957E-02 47888   0.191E+00    0.259E+00
DAV:  38    -0.664256859070E+03    0.16397E-01   -0.23796E-01 48542   0.260E+00    0.165E+00
DAV:  39    -0.664265820710E+03   -0.89616E-02   -0.16205E-01 47920   0.203E+00    0.183E+00
DAV:  40    -0.664258728032E+03    0.70927E-02   -0.39640E-02 46130   0.117E+00    0.163E+00
DAV:  41    -0.664252346335E+03    0.63817E-02   -0.15302E-02 43296   0.695E-01    0.129E+00
DAV:  42    -0.664255015593E+03   -0.26693E-02   -0.56045E-02 48554   0.107E+00    0.114E+00
DAV:  43    -0.664248695341E+03    0.63203E-02   -0.73523E-02 48344   0.139E+00    0.101E+00
DAV:  44    -0.664248443217E+03    0.25212E-03   -0.20444E-02 46485   0.653E-01    0.692E-01
DAV:  45    -0.664247078377E+03    0.13648E-02   -0.56251E-03 48048   0.444E-01    0.415E-01
DAV:  46    -0.664248412992E+03   -0.13346E-02   -0.30131E-03 49240   0.283E-01    0.454E-01
DAV:  47    -0.664247773511E+03    0.63948E-03   -0.25539E-03 50592   0.238E-01    0.460E-01
DAV:  48    -0.664246826453E+03    0.94706E-03   -0.17975E-03 46914   0.207E-01    0.340E-01
DAV:  49    -0.664246552949E+03    0.27350E-03   -0.14943E-03 44448   0.213E-01    0.261E-01
DAV:  50    -0.664246200545E+03    0.35240E-03   -0.15109E-03 43631   0.179E-01    0.171E-01
DAV:  51    -0.664246146661E+03    0.53884E-04   -0.11302E-03 50408   0.179E-01    0.102E-01
DAV:  52    -0.664246093301E+03    0.53361E-04   -0.53212E-04 42739   0.125E-01    0.463E-02
DAV:  53    -0.664246104935E+03   -0.11634E-04   -0.67879E-05 35184   0.426E-02    0.445E-02
DAV:  54    -0.664246092642E+03    0.12293E-04   -0.43648E-05 19110   0.491E-02    0.249E-02
DAV:  55    -0.664246094287E+03   -0.16455E-05   -0.90019E-06 19208   0.164E-02
   1 F= -.66424609E+03 E0= -.66419655E+03  d E =-.990811E-01
```

Its density was then held while many empty bands were found on other meshes. ε₂ is the sum of the squared dipoles of all the vertical transitions at each energy, broadened by Gaussians of 0.2 eV, and ε₁ follows from it by the Kramers–Kronig relation. This treats electrons and holes as independent, so it has no excitons, no local fields and no transitions that need a phonon. These are the optical run's main settings.

```
ENCUT = 600
NBANDS = 213
ISMEAR = 0
SIGMA = 0.2
METAGGA = R2SCAN
LUSE_VDW = True
BPARAM = 11.95
CPARAM = 0.0093
ICHARG = 11
LOPTICS = True
OMEGAMAX = 120
NEDOS = 12001
CSHIFT = 0.01
```

#### Convergence

Bands cross the Fermi level, so there is no gap, and the free electrons screen light with a plasma energy ωp, which their velocities at the Fermi level set. The run has no spin. Magnetic order or a larger cell, which it doesn't allow, could open a gap. A run is complete up to its top band's lowest level, measured from the Fermi level, and VASP rounds the number of bands up to suit its processors.

On the 5×5×2 mesh VASP gives this tensor of ωp², in eV²:

```
 plasma frequency squared (from intraband transitions)
      45.542       0.000       0.375
       0.000      43.683       0.000
       0.375       0.000      14.504
```

On the 6×6×2 mesh VASP gives this tensor of ωp², in eV²:

```
 plasma frequency squared (from intraband transitions)
      38.064      -0.000      -0.345
      -0.000      38.050       0.000
      -0.345       0.000      15.971
```

On the 7×7×2 mesh VASP gives this tensor of ωp², in eV²:

```
 plasma frequency squared (from intraband transitions)
      81.719      -0.000      -0.179
      -0.000      81.663       0.000
      -0.179       0.000      12.809
```

| Mesh | Distinct points | Bands | Complete to (eV) | ωp² along x (eV²) | Along y | Along z |
| --- | --- | --- | --- | --- | --- | --- |
| 5×5×2 | 26 | 216 | 22.11 | 45.54 | 43.68 | 14.50 |
| 6×6×2 | 36 | 216 | 21.53 | 38.06 | 38.05 | 15.97 |
| 7×7×2 | 50 | 224 | 23.96 | 81.72 | 81.66 | 12.81 |

A metal's sums are rough, so the meshes are averaged. The free electrons add −ωp² / (ω (ω + iγ)) to the tensor, with an assumed damping γ of 0.1 eV. VASP's mean ωp² is 41.334 eV², whose root is 6.43 eV.

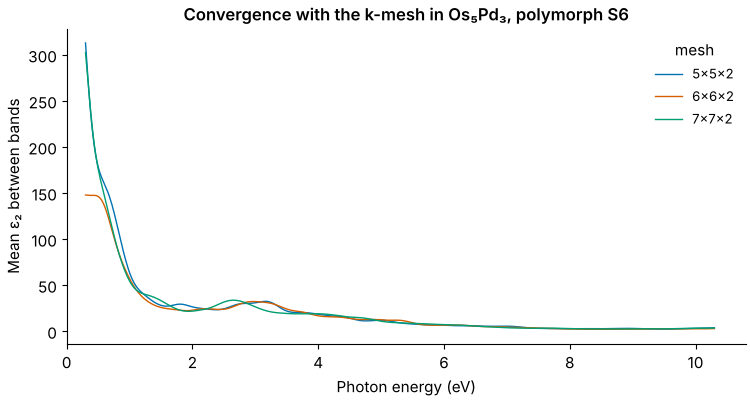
The mean ε₂ of transitions between bands on each k-mesh, as calculated, with no shift and no further smoothing.

#### The spectrum

 These are rows of VASP's imaginary part, every 0.1 eV and then every 0.5, on the 7×7×2 mesh, which has only the transitions between bands.

```
  frequency dependent IMAGINARY DIELECTRIC FUNCTION (independent particle, no local field effects) density-density
     E(ev)      X         Y         Z
    0.100000  245.836799  247.650108  251.081139
    0.200000  339.768901  342.581903  353.661620
    0.300000  288.681976  290.428219  328.539627
    0.400000  195.927372  196.020394  285.753110
    0.500000  129.026109  128.684111  272.032642
    0.600000   93.105342   93.273027  254.431637
    0.700000   74.666451   75.253147  206.355874
    0.800000   64.280556   64.697055  146.472888
    0.900000   55.102519   55.027266  100.329861
    1.000000   45.066146   44.784220   73.820777
    1.100000   36.940609   36.799893   62.117646
    1.200000   31.779615   31.763742   59.731780
    1.300000   27.984209   27.980900   61.004404
    1.400000   24.949088   24.919073   59.992808
    1.500000   22.852479   22.774475   54.043444
    1.600000   21.425501   21.322369   45.097559
    1.700000   20.449675   20.392823   36.022371
    1.800000   20.047340   20.059318   28.728839
    1.900000   20.277531   20.330713   24.499588
    2.000000   21.120610   21.208533   23.132694
    2.100000   22.482900   22.580139   23.065838
    2.200000   24.337098   24.385621   23.111599
    2.300000   27.232075   27.204297   23.221022
    2.400000   31.419704   31.330875   23.501858
    2.500000   35.742842   35.685768   23.597645
    2.600000   38.431539   38.503478   23.431291
    2.700000   38.311271   38.431877   23.769369
    2.800000   35.443084   35.449745   24.965702
    2.900000   31.304858   31.205619   25.587577
    3.000000   27.685919   27.631403   24.088463
    3.100000   25.194144   25.237552   21.043148
    3.200000   23.495936   23.551909   18.215084
    3.300000   22.434267   22.432291   16.493484
    3.400000   21.874505   21.812082   15.602002
    3.500000   21.389859   21.315515   15.187208
    3.600000   20.824450   20.818564   15.326029
    3.700000   20.344530   20.425848   16.001437
    3.800000   20.030723   20.128710   16.717348
    3.900000   19.983375   20.036153   16.923593
    4.000000   20.117243   20.111647   16.632680
    4.100000   19.989812   19.949443   16.124274
    4.200000   19.356416   19.325666   15.524693
    4.300000   18.196911   18.184179   15.081448
    4.400000   16.709966   16.687196   15.072514
    4.500000   15.448332   15.422044   15.470679
    4.600000   14.608463   14.613541   15.962878
    4.700000   13.819857   13.842638   16.015164
    4.800000   12.756145   12.748371   15.183259
    4.900000   11.467626   11.429904   13.630039
    5.000000   10.286630   10.258842   12.040976
    5.100000    9.500948    9.499707   10.853275
    5.200000    9.095076    9.109937   10.063467
    5.300000    8.830557    8.843436    9.656245
    5.400000    8.497040    8.500375    9.695089
    5.500000    8.093583    8.095813    9.927900
    5.600000    7.804144    7.805824    9.720096
    5.700000    7.701004    7.695110    8.878498
    5.800000    7.640447    7.637688    7.899263
    5.900000    7.504706    7.515139    7.279564
    6.000000    7.297182    7.304935    7.118452
    6.100000    7.054727    7.045213    7.130902
    6.200000    6.815374    6.804495    6.908899
    6.300000    6.559803    6.569181    6.270569
    6.400000    6.238858    6.257112    5.399215
    6.500000    5.898312    5.902916    4.673639
    6.600000    5.581420    5.581124    4.302452
    6.700000    5.189785    5.201767    4.209461
    6.800000    4.645519    4.661131    4.247542
    6.900000    4.067554    4.065375    4.275460
    7.000000    3.634856    3.606836    4.162609
    7.100000    3.406085    3.366706    3.935115
    7.200000    3.312038    3.286102    3.698768
    7.300000    3.257260    3.259263    3.447190
    7.400000    3.250090    3.275314    3.188257
    7.500000    3.354273    3.389294    3.035376
    7.600000    3.506516    3.540951    3.014902
    7.700000    3.543241    3.564898    3.000188
    7.800000    3.387035    3.380793    2.874931
    7.900000    3.116865    3.082275    2.647165
    8.000000    2.904605    2.865595    2.424556
    8.100000    2.846927    2.830679    2.292337
    8.200000    2.861418    2.870003    2.227968
    8.300000    2.813373    2.824874    2.190765
    8.400000    2.688040    2.689212    2.213543
    8.500000    2.581299    2.585536    2.340970
    8.600000    2.532685    2.552184    2.530538
    8.700000    2.476399    2.497525    2.678861
    8.800000    2.392042    2.396664    2.744814
    8.900000    2.378860    2.369346    2.775794
    9.000000    2.486149    2.472271    2.819073
    9.100000    2.590929    2.574489    2.880647
    9.200000    2.558159    2.547186    2.926057
    9.300000    2.420764    2.429322    2.921233
    9.400000    2.328992    2.347129    2.894003
    9.500000    2.378244    2.382989    2.902462
    9.600000    2.520461    2.511739    3.012108
    9.700000    2.666739    2.652815    3.281542
    9.800000    2.797819    2.781158    3.619734
    9.900000    2.928390    2.921635    3.777313
   10.000000    3.089653    3.102605    3.656297
   10.100000    3.289012    3.309466    3.423330
   10.200000    3.454061    3.466481    3.249896
   10.300000    3.541927    3.545090    3.168248
   10.500000    3.591306    3.585631    3.098723
   11.000000    2.576336    2.575264    2.747025
   11.500000    3.235637    3.235194    3.361778
   12.000000    3.215292    3.215485    3.492616
   12.500000    2.720162    2.721141    2.692911
   13.000000    2.185362    2.182360    2.607113
   13.500000    2.350677    2.354749    2.562624
   14.000000    2.378048    2.366093    2.566796
   14.500000    2.564406    2.552376    2.503472
   15.000000    2.249122    2.261755    2.918486
   15.500000    1.998662    1.999127    2.500190
   16.000000    2.025110    2.027502    2.435402
   16.500000    2.221375    2.205365    2.761193
   17.000000    2.733741    2.731969    3.163492
   17.500000    3.054815    3.043029    2.699617
   18.000000    3.756149    3.753889    3.528057
   18.500000    3.739353    3.737741    3.466947
   19.000000    4.363179    4.354034    3.322700
   19.500000    3.855823    3.862667    3.217848
   20.000000    3.163226    3.151656    3.171450
   20.500000    3.059402    3.052041    3.061407
   21.000000    2.653946    2.646350    2.467462
   21.500000    2.302822    2.300430    2.338732
```

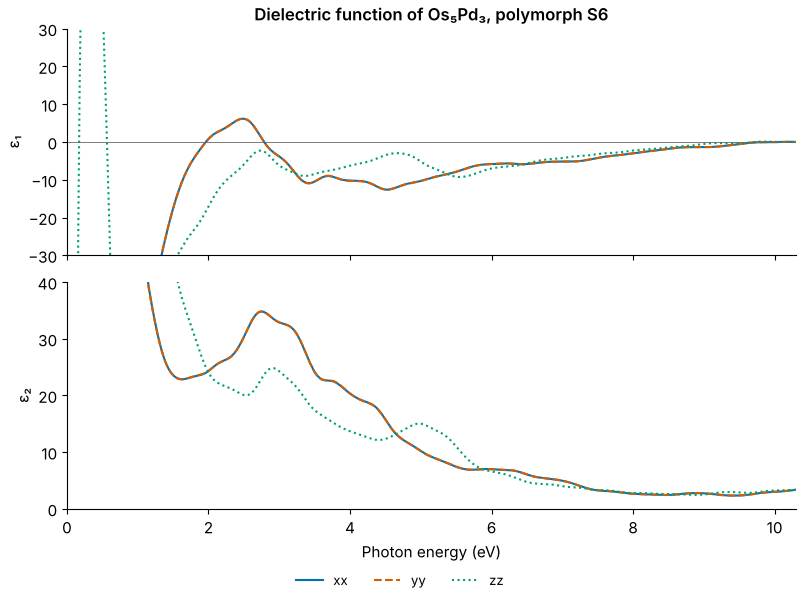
The real (top) and imaginary (bottom) diagonal parts of the dielectric tensor from independent transitions in r²SCAN+rVV10, with the free electrons' term. It is drawn from 0.1 eV, with the scales cut.

The table gives the tensor that results, in the axes above, each value as a mean over 0.02 eV. The complex index is n + ik = √ε, the absorption coefficient is α = 4πk/λ, and the reflectance face on is |(√ε − 1)/(√ε + 1)|². In the table n, k and α are those of the mean of the tensor's diagonal, and R is the mean over its three principal polarisations.

| Energy (eV) | ε₁ xx | ε₁ yy | ε₁ zz | ε₂ xx | ε₂ yy | ε₂ zz | n | k | α (1/µm) | R (%) |
| --- | --- | --- | --- | --- | --- | --- | --- | --- | --- | --- |
| 0.2 | -933.52 | -922.12 | 42.04 | 845.26 | 858.45 | 413.60 | 12.743 | 27.693 | 56.14 | 92.8 |
| 0.3 | -517.30 | -519.07 | 81.24 | 418.03 | 424.76 | 333.89 | 9.664 | 20.292 | 61.70 | 91.4 |
| 0.4 | -334.98 | -337.23 | 72.72 | 235.66 | 236.90 | 307.20 | 8.001 | 16.243 | 65.85 | 90.8 |
| 0.5 | -223.34 | -224.07 | 38.53 | 146.64 | 146.63 | 303.84 | 7.244 | 13.739 | 69.63 | 90.3 |
| 0.6 | -152.17 | -152.27 | -22.70 | 104.80 | 105.01 | 289.24 | 6.703 | 12.409 | 75.46 | 89.5 |
| 0.7 | -108.24 | -108.44 | -81.17 | 85.43 | 85.93 | 239.54 | 5.911 | 11.585 | 82.20 | 88.5 |
| 0.8 | -83.46 | -84.05 | -105.80 | 75.31 | 75.72 | 171.61 | 4.992 | 10.771 | 87.34 | 87.4 |
| 0.9 | -70.43 | -71.14 | -98.65 | 65.66 | 65.57 | 115.00 | 4.159 | 9.868 | 90.01 | 86.7 |
| 1.0 | -60.78 | -61.16 | -78.39 | 54.17 | 53.73 | 79.79 | 3.516 | 8.896 | 90.17 | 85.9 |
| 1.1 | -50.93 | -50.94 | -57.87 | 43.84 | 43.45 | 62.25 | 3.138 | 7.943 | 88.56 | 84.5 |
| 1.2 | -41.66 | -41.53 | -43.41 | 35.91 | 35.72 | 55.80 | 2.973 | 7.144 | 86.89 | 82.5 |
| 1.3 | -33.02 | -32.92 | -36.43 | 29.77 | 29.73 | 53.09 | 2.881 | 6.513 | 85.82 | 80.5 |
| 1.4 | -24.80 | -24.77 | -33.86 | 25.67 | 25.65 | 49.24 | 2.806 | 5.974 | 84.76 | 77.9 |
| 1.5 | -17.61 | -17.60 | -31.79 | 23.59 | 23.55 | 43.68 | 2.764 | 5.475 | 83.24 | 74.4 |
| 1.6 | -11.81 | -11.77 | -28.75 | 22.89 | 22.84 | 38.33 | 2.790 | 5.022 | 81.45 | 70.5 |
| 1.7 | -7.38 | -7.31 | -25.66 | 23.00 | 22.99 | 34.25 | 2.871 | 4.658 | 80.25 | 67.2 |
| 1.8 | -4.15 | -4.10 | -23.18 | 23.35 | 23.40 | 30.63 | 2.946 | 4.377 | 79.85 | 64.9 |
| 1.9 | -1.52 | -1.51 | -20.48 | 23.65 | 23.70 | 26.94 | 3.011 | 4.112 | 79.18 | 63.1 |
| 2.0 | 0.80 | 0.78 | -17.07 | 24.30 | 24.34 | 24.04 | 3.131 | 3.869 | 78.42 | 61.5 |
| 2.1 | 2.36 | 2.32 | -13.74 | 25.32 | 25.33 | 22.49 | 3.283 | 3.714 | 79.05 | 60.3 |
| 2.2 | 3.32 | 3.30 | -11.17 | 26.05 | 26.03 | 21.80 | 3.403 | 3.619 | 80.69 | 59.4 |
| 2.3 | 4.47 | 4.47 | -9.33 | 26.68 | 26.66 | 21.30 | 3.518 | 3.536 | 82.44 | 58.7 |
| 2.4 | 5.68 | 5.69 | -7.78 | 28.04 | 28.03 | 20.66 | 3.661 | 3.493 | 84.98 | 58.3 |
| 2.5 | 6.14 | 6.15 | -5.95 | 30.32 | 30.31 | 20.07 | 3.814 | 3.526 | 89.35 | 58.4 |
| 2.6 | 5.08 | 5.10 | -3.83 | 32.90 | 32.91 | 20.35 | 3.932 | 3.652 | 96.25 | 58.8 |
| 2.7 | 2.52 | 2.53 | -2.40 | 34.59 | 34.61 | 21.93 | 3.954 | 3.841 | 105.11 | 59.8 |
| 2.8 | -0.39 | -0.40 | -2.71 | 34.62 | 34.64 | 23.91 | 3.867 | 4.016 | 113.96 | 61.1 |
| 2.9 | -2.47 | -2.49 | -4.45 | 33.68 | 33.68 | 24.82 | 3.725 | 4.125 | 121.23 | 62.1 |
| 3.0 | -3.84 | -3.86 | -6.21 | 32.89 | 32.88 | 24.28 | 3.587 | 4.184 | 127.21 | 62.9 |
| 3.1 | -5.42 | -5.42 | -7.30 | 32.49 | 32.46 | 23.18 | 3.460 | 4.245 | 133.37 | 63.6 |
| 3.2 | -7.65 | -7.62 | -8.13 | 31.64 | 31.65 | 22.05 | 3.293 | 4.319 | 140.07 | 64.5 |
| 3.3 | -9.84 | -9.85 | -8.85 | 29.61 | 29.65 | 20.57 | 3.062 | 4.346 | 145.34 | 65.4 |
| 3.4 | -10.88 | -10.94 | -8.96 | 26.73 | 26.73 | 18.80 | 2.821 | 4.268 | 147.09 | 65.6 |
| 3.5 | -10.49 | -10.50 | -8.47 | 24.17 | 24.10 | 17.40 | 2.662 | 4.112 | 145.86 | 64.8 |
| 3.6 | -9.46 | -9.39 | -7.97 | 22.86 | 22.82 | 16.49 | 2.611 | 3.969 | 144.82 | 63.7 |
| 3.7 | -9.02 | -8.95 | -7.62 | 22.61 | 22.64 | 15.70 | 2.599 | 3.909 | 146.60 | 63.2 |
| 3.8 | -9.49 | -9.46 | -7.24 | 22.27 | 22.35 | 14.90 | 2.544 | 3.899 | 150.16 | 63.2 |
| 3.9 | -10.04 | -10.07 | -6.77 | 21.35 | 21.43 | 14.21 | 2.454 | 3.870 | 152.99 | 63.3 |
| 4.0 | -10.23 | -10.31 | -6.27 | 20.32 | 20.36 | 13.68 | 2.373 | 3.817 | 154.75 | 63.0 |
| 4.1 | -10.28 | -10.36 | -5.85 | 19.53 | 19.50 | 13.26 | 2.314 | 3.767 | 156.52 | 62.7 |
| 4.2 | -10.46 | -10.50 | -5.47 | 18.99 | 18.93 | 12.81 | 2.265 | 3.734 | 158.93 | 62.6 |
| 4.3 | -11.05 | -11.05 | -4.94 | 18.49 | 18.43 | 12.36 | 2.205 | 3.725 | 162.35 | 62.7 |
| 4.4 | -11.99 | -11.97 | -4.22 | 17.48 | 17.44 | 12.14 | 2.109 | 3.720 | 165.89 | 63.0 |
| 4.5 | -12.61 | -12.56 | -3.49 | 15.76 | 15.74 | 12.32 | 1.988 | 3.675 | 167.61 | 63.4 |
| 4.6 | -12.41 | -12.36 | -3.05 | 13.92 | 13.95 | 12.85 | 1.893 | 3.586 | 167.18 | 63.6 |
| 4.7 | -11.72 | -11.72 | -2.99 | 12.60 | 12.65 | 13.52 | 1.848 | 3.496 | 166.55 | 63.5 |
| 4.8 | -11.11 | -11.16 | -3.27 | 11.77 | 11.79 | 14.20 | 1.828 | 3.443 | 167.49 | 63.6 |
| 4.9 | -10.73 | -10.76 | -4.00 | 11.02 | 10.99 | 14.83 | 1.794 | 3.423 | 169.98 | 64.1 |
| 5.0 | -10.32 | -10.32 | -5.19 | 10.19 | 10.16 | 15.01 | 1.730 | 3.407 | 172.64 | 64.7 |
| 5.1 | -9.78 | -9.77 | -6.31 | 9.46 | 9.44 | 14.55 | 1.654 | 3.370 | 174.21 | 65.0 |
| 5.2 | -9.26 | -9.23 | -7.07 | 8.92 | 8.91 | 13.90 | 1.591 | 3.324 | 175.20 | 65.1 |
| 5.3 | -8.83 | -8.80 | -7.84 | 8.44 | 8.44 | 13.29 | 1.528 | 3.290 | 176.74 | 65.3 |
| 5.4 | -8.41 | -8.40 | -8.68 | 7.92 | 7.94 | 12.35 | 1.445 | 3.253 | 178.06 | 65.7 |
| 5.5 | -7.90 | -7.90 | -9.21 | 7.41 | 7.43 | 10.99 | 1.351 | 3.187 | 177.69 | 65.8 |
| 5.6 | -7.28 | -7.30 | -9.23 | 7.04 | 7.05 | 9.56 | 1.275 | 3.092 | 175.49 | 65.4 |
| 5.7 | -6.66 | -6.69 | -8.83 | 6.89 | 6.88 | 8.32 | 1.233 | 2.985 | 172.47 | 64.3 |
| 5.8 | -6.20 | -6.21 | -8.18 | 6.93 | 6.90 | 7.41 | 1.224 | 2.892 | 169.98 | 63.0 |
| 5.9 | -5.96 | -5.94 | -7.51 | 7.01 | 6.98 | 6.87 | 1.230 | 2.826 | 168.97 | 61.9 |
| 6.0 | -5.86 | -5.83 | -7.01 | 6.98 | 6.98 | 6.58 | 1.230 | 2.783 | 169.24 | 61.3 |
| 6.1 | -5.75 | -5.73 | -6.72 | 6.89 | 6.90 | 6.35 | 1.221 | 2.749 | 169.96 | 60.9 |
| 6.2 | -5.68 | -5.67 | -6.54 | 6.84 | 6.86 | 6.04 | 1.208 | 2.724 | 171.18 | 60.8 |
| 6.3 | -5.75 | -5.75 | -6.38 | 6.75 | 6.78 | 5.64 | 1.179 | 2.711 | 173.09 | 61.2 |
| 6.4 | -5.87 | -5.90 | -6.12 | 6.47 | 6.49 | 5.16 | 1.124 | 2.688 | 174.36 | 61.9 |
| 6.5 | -5.84 | -5.87 | -5.72 | 6.06 | 6.04 | 4.73 | 1.064 | 2.635 | 173.58 | 62.2 |
| 6.6 | -5.65 | -5.65 | -5.24 | 5.69 | 5.67 | 4.47 | 1.029 | 2.564 | 171.49 | 61.6 |
| 6.7 | -5.43 | -5.41 | -4.85 | 5.47 | 5.46 | 4.38 | 1.019 | 2.504 | 170.01 | 60.7 |
| 6.8 | -5.28 | -5.27 | -4.60 | 5.31 | 5.32 | 4.32 | 1.011 | 2.465 | 169.88 | 60.1 |
| 6.9 | -5.21 | -5.22 | -4.45 | 5.16 | 5.16 | 4.19 | 0.992 | 2.438 | 170.50 | 60.0 |
| 7.0 | -5.20 | -5.20 | -4.25 | 4.94 | 4.94 | 3.98 | 0.959 | 2.410 | 170.95 | 60.2 |
| 7.1 | -5.19 | -5.20 | -3.99 | 4.64 | 4.63 | 3.83 | 0.919 | 2.374 | 170.87 | 60.4 |
| 7.2 | -5.13 | -5.13 | -3.78 | 4.25 | 4.23 | 3.75 | 0.874 | 2.333 | 170.26 | 60.7 |
| 7.3 | -4.93 | -4.92 | -3.66 | 3.81 | 3.80 | 3.63 | 0.822 | 2.276 | 168.41 | 61.1 |
| 7.4 | -4.59 | -4.57 | -3.48 | 3.45 | 3.45 | 3.42 | 0.783 | 2.197 | 164.77 | 60.7 |
| 7.5 | -4.21 | -4.19 | -3.21 | 3.24 | 3.26 | 3.29 | 0.772 | 2.114 | 160.66 | 59.3 |
| 7.6 | -3.90 | -3.90 | -3.01 | 3.14 | 3.17 | 3.26 | 0.778 | 2.051 | 157.99 | 57.7 |
| 7.7 | -3.68 | -3.70 | -2.91 | 3.06 | 3.08 | 3.18 | 0.773 | 2.007 | 156.61 | 56.8 |
| 7.8 | -3.48 | -3.52 | -2.78 | 2.93 | 2.92 | 3.00 | 0.753 | 1.957 | 154.68 | 56.2 |
| 7.9 | -3.26 | -3.28 | -2.53 | 2.77 | 2.74 | 2.83 | 0.736 | 1.888 | 151.21 | 55.1 |
| 8.0 | -3.00 | -2.99 | -2.26 | 2.65 | 2.62 | 2.78 | 0.738 | 1.815 | 147.17 | 53.2 |
| 8.1 | -2.74 | -2.71 | -2.08 | 2.58 | 2.57 | 2.78 | 0.754 | 1.754 | 144.02 | 51.0 |
| 8.2 | -2.51 | -2.49 | -1.96 | 2.53 | 2.54 | 2.75 | 0.765 | 1.704 | 141.65 | 49.2 |
| 8.3 | -2.30 | -2.30 | -1.81 | 2.48 | 2.50 | 2.66 | 0.771 | 1.651 | 138.92 | 47.4 |
| 8.4 | -2.06 | -2.07 | -1.62 | 2.43 | 2.44 | 2.61 | 0.783 | 1.591 | 135.45 | 45.2 |
| 8.5 | -1.80 | -1.81 | -1.45 | 2.43 | 2.43 | 2.59 | 0.811 | 1.531 | 131.88 | 42.4 |
| 8.6 | -1.57 | -1.57 | -1.30 | 2.51 | 2.51 | 2.58 | 0.852 | 1.485 | 129.47 | 39.5 |
| 8.7 | -1.43 | -1.42 | -1.17 | 2.64 | 2.64 | 2.54 | 0.891 | 1.461 | 128.82 | 37.6 |
| 8.8 | -1.37 | -1.36 | -1.01 | 2.73 | 2.73 | 2.47 | 0.916 | 1.444 | 128.83 | 36.3 |
| 8.9 | -1.36 | -1.36 | -0.78 | 2.76 | 2.78 | 2.44 | 0.932 | 1.426 | 128.66 | 35.2 |
| 9.0 | -1.36 | -1.38 | -0.52 | 2.73 | 2.74 | 2.50 | 0.944 | 1.407 | 128.32 | 34.3 |
| 9.1 | -1.33 | -1.35 | -0.34 | 2.61 | 2.61 | 2.67 | 0.951 | 1.383 | 127.57 | 33.7 |
| 9.2 | -1.21 | -1.22 | -0.30 | 2.47 | 2.46 | 2.84 | 0.959 | 1.352 | 126.07 | 32.9 |
| 9.3 | -1.02 | -1.01 | -0.32 | 2.37 | 2.36 | 2.94 | 0.971 | 1.315 | 123.95 | 31.5 |
| 9.4 | -0.79 | -0.79 | -0.35 | 2.32 | 2.32 | 2.95 | 0.992 | 1.276 | 121.57 | 29.5 |
| 9.5 | -0.55 | -0.55 | -0.34 | 2.34 | 2.34 | 2.89 | 1.021 | 1.235 | 118.91 | 27.4 |
| 9.6 | -0.32 | -0.32 | -0.23 | 2.43 | 2.43 | 2.81 | 1.068 | 1.196 | 116.33 | 25.2 |
| 9.7 | -0.14 | -0.14 | -0.03 | 2.59 | 2.59 | 2.83 | 1.133 | 1.179 | 115.87 | 23.7 |
| 9.8 | -0.06 | -0.06 | 0.10 | 2.78 | 2.77 | 2.99 | 1.191 | 1.196 | 118.77 | 23.6 |
| 9.9 | -0.06 | -0.05 | 0.09 | 2.91 | 2.91 | 3.15 | 1.220 | 1.224 | 122.82 | 24.1 |
| 10.0 | -0.04 | -0.03 | 0.03 | 2.98 | 2.99 | 3.21 | 1.233 | 1.240 | 125.69 | 24.4 |
| 10.1 | 0.01 | 0.01 | 0.01 | 3.06 | 3.07 | 3.23 | 1.251 | 1.247 | 127.68 | 24.4 |
| 10.2 | 0.04 | 0.04 | 0.01 | 3.19 | 3.20 | 3.27 | 1.275 | 1.262 | 130.49 | 24.7 |
| 10.5 | -0.26 | -0.28 | -0.26 | 3.47 | 3.46 | 3.26 | 1.253 | 1.355 | 144.24 | 27.5 |
| 11.0 | -0.22 | -0.21 | 0.44 | 3.03 | 3.03 | 2.95 | 1.225 | 1.225 | 136.58 | 24.2 |
| 11.5 | -0.23 | -0.24 | 0.01 | 3.64 | 3.63 | 3.44 | 1.308 | 1.365 | 159.14 | 27.2 |
| 12.0 | -0.62 | -0.61 | 0.08 | 3.24 | 3.26 | 3.46 | 1.216 | 1.365 | 166.04 | 28.4 |
| 12.5 | -0.71 | -0.71 | -0.51 | 2.90 | 2.90 | 3.00 | 1.086 | 1.350 | 171.02 | 29.7 |
| 13.0 | -0.47 | -0.47 | -0.02 | 2.43 | 2.42 | 2.84 | 1.063 | 1.205 | 158.74 | 25.8 |
| 13.5 | -0.33 | -0.34 | -0.22 | 2.32 | 2.32 | 2.58 | 1.032 | 1.166 | 159.55 | 24.8 |
| 14.0 | -0.09 | -0.08 | 0.15 | 2.07 | 2.06 | 2.46 | 1.047 | 1.049 | 148.89 | 21.0 |
| 14.5 | 0.04 | 0.04 | 0.27 | 2.20 | 2.20 | 2.47 | 1.096 | 1.043 | 153.34 | 20.1 |
| 15.0 | 0.38 | 0.38 | 0.49 | 2.06 | 2.06 | 2.59 | 1.160 | 0.963 | 146.45 | 17.1 |
| 15.5 | 0.41 | 0.42 | 0.25 | 1.93 | 1.94 | 2.50 | 1.121 | 0.948 | 148.93 | 16.8 |
| 16.0 | 0.95 | 0.93 | 0.69 | 2.02 | 2.01 | 2.37 | 1.256 | 0.849 | 137.72 | 13.6 |
| 16.5 | 1.36 | 1.35 | 0.99 | 2.33 | 2.34 | 2.85 | 1.419 | 0.883 | 147.59 | 14.4 |
| 17.0 | 1.08 | 1.08 | 0.64 | 2.81 | 2.80 | 2.76 | 1.392 | 1.002 | 172.72 | 17.3 |
| 17.5 | 1.40 | 1.40 | 0.41 | 3.03 | 3.03 | 3.51 | 1.489 | 1.071 | 189.92 | 19.1 |
| 18.0 | 0.87 | 0.88 | 0.24 | 4.17 | 4.17 | 3.35 | 1.519 | 1.283 | 234.01 | 24.1 |
| 18.5 | 0.14 | 0.14 | -0.11 | 3.99 | 3.98 | 3.21 | 1.376 | 1.355 | 254.02 | 26.5 |
| 19.0 | -0.15 | -0.14 | 0.20 | 3.74 | 3.74 | 3.36 | 1.339 | 1.350 | 259.91 | 26.5 |
| 19.5 | -0.84 | -0.84 | -0.61 | 4.05 | 4.05 | 3.65 | 1.270 | 1.541 | 304.55 | 32.5 |
| 20.0 | -1.28 | -1.28 | -1.09 | 3.36 | 3.36 | 3.32 | 1.084 | 1.546 | 313.30 | 35.6 |
| 20.5 | -1.50 | -1.51 | -1.43 | 3.10 | 3.10 | 2.94 | 0.977 | 1.559 | 324.03 | 38.4 |
| 21.0 | -1.64 | -1.64 | -1.44 | 2.51 | 2.51 | 2.56 | 0.838 | 1.508 | 320.99 | 40.7 |
| 21.5 | -1.40 | -1.41 | -1.39 | 2.16 | 2.14 | 2.18 | 0.766 | 1.410 | 307.25 | 40.0 |

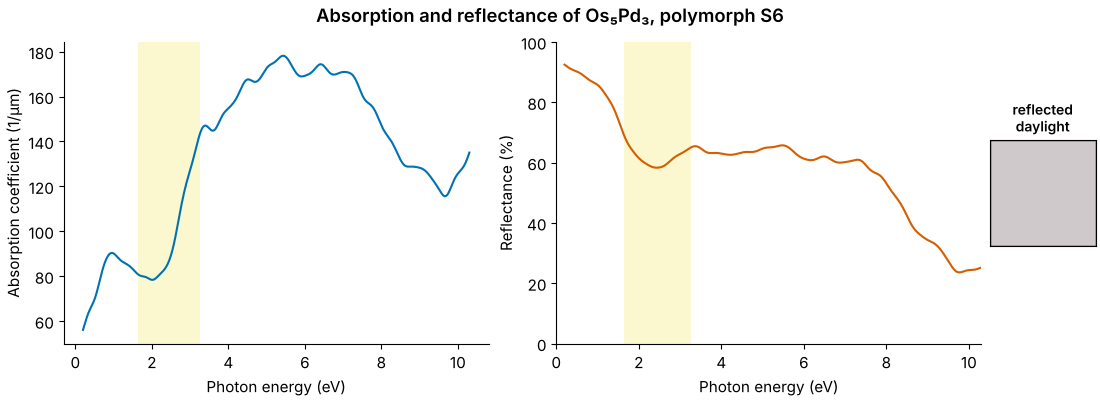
The absorption coefficient of the mean permittivity (left), and the reflectance face on as a mean over polarisations, smoothed by 0.05 eV (middle). Yellow marks the visible range. The square is the colour of reflected daylight.

Reflected daylight has the CIELAB coordinates L* 82, a* 3, b* -1, which is light grey.

These are the most prominent peaks of the mean ε₂ between bands below 10 eV, after smoothing by 0.1 eV.

| Energy (eV) | ε₂ |
| --- | --- |
| 2.84 | 30.47 |

#### Energy loss and films

A fast electron loses energy in proportion to −Im(1/ε), which peaks at a plasmon, where ε₁ passes through zero. A peak at which ε₁ stays far from zero comes from transitions between bands, and the main plasmon can lie above the range shown. Local fields, which are left out, move such peaks.

A free-standing film of thickness d passes the share |(1 − r²) e^(iδ) / (1 − r² e^(2iδ))|² of the light, with r = (√ε − 1)/(√ε + 1) and δ = 2π √ε d/λ. The table gives it in %, for the mean permittivity.

| Wavelength (nm) | 5 nm | 20 nm | 50 nm |
| --- | --- | --- | --- |
| 193 | 38.2 | 2.9 | 0.0 |
| 248 | 28.1 | 2.0 | 0.0 |
| 355 | 23.7 | 2.1 | 0.0 |
| 405 | 21.1 | 2.2 | 0.0 |
| 486 | 27.8 | 4.5 | 0.3 |
| 589 | 36.5 | 7.0 | 0.7 |
| 656 | 38.4 | 7.3 | 0.7 |
| 1064 | 30.7 | 3.9 | 0.3 |
| 1550 | 18.9 | 1.9 | 0.1 |
| 2500 | 16.9 | 1.8 | 0.2 |

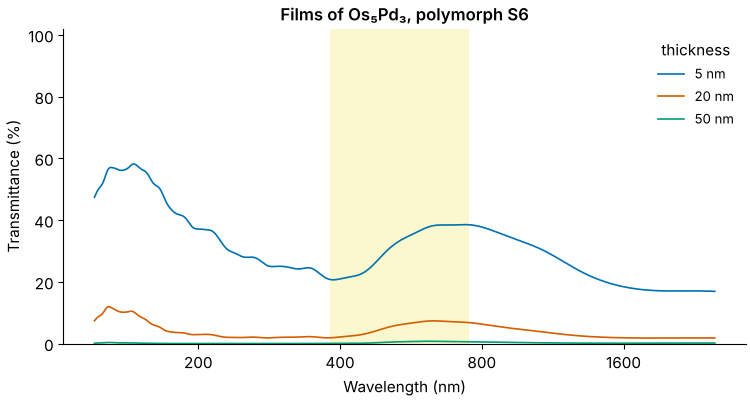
The transmittance of free-standing films of fine grains. Yellow marks the visible range.

#### Error bars

Each value was found again on each mesh alone. Its error bar is their standard deviation. The meshes are close to each other, and all have the same count along a₃, so that covers only part of the sampling's error, and not the smearing, the functional or the assumed damping.

|  | Value | 5×5×2 | 6×6×2 | 7×7×2 | ± |
| --- | --- | --- | --- | --- | --- |
| Plasma edge along x, where ε₁ first rises through zero (eV) | 1.96 | 2.09 | 1.61 | 2.20 | 0.31 |
| Plasma edge along y, where ε₁ first rises through zero (eV) | 1.96 | 2.08 | 1.61 | 2.20 | 0.31 |
| Plasma edge along z, where ε₁ first rises through zero (eV) | 0.17 | 0.17 | 0.19 | 0.14 | 0.03 |
| Plasma energy of the free electrons, as a root mean square (eV) | 6.43 | 5.88 | 5.54 | 7.66 | 1.14 |
| Least principal plasma energy (eV) | 3.80 | 3.81 | 4.00 | 3.58 | 0.21 |
| Greatest principal plasma energy (eV) | 7.42 | 6.75 | 6.17 | 9.04 | 1.52 |
| Reflectance at 193 nm (%) | 62.0 | 58.9 | 61.6 | 65.5 | 3.3 |
| Reflectance at 450 nm (%) | 60.5 | 59.3 | 57.4 | 65.6 | 4.3 |
| Reflectance at 589 nm (%) | 60.3 | 63.0 | 57.9 | 61.2 | 2.6 |
| Reflectance at 1550 nm (%) | 87.4 | 86.7 | 80.8 | 90.3 | 4.8 |

#### Limits

The filling is smeared by 0.2 eV, which lowers the plasma energy of a band not much wider than that. The error bars don't cover it.

Along an axis with only two k-points symmetry can cancel the velocity, so VASP's plasma energy along it is probably too low, and a value near zero isn't a result.

The plasma energy isn't converged with the k-mesh, and so neither is the infrared.

n, k, α, the loss function and the films use the plain mean of ε, which is rough wherever ε₁ has unlike signs along the axes.



Further known sources of error: the limited number of empty bands.

## Molecular dynamics of Os5Pd3, polymorph S6

Classical molecular dynamics in a learned interatomic potential, by velocity Verlet with stochastic rescaling of the velocities and of the cell, which sample the constant-temperature, constant-pressure ensemble. It asks whether the structure survives heat, where it melts, and how its atoms move. The nuclei are classical, which overstates the heat capacity and the expansion of light or stiffly bound atoms near room temperature, and understates their motion. The potential has no explicit electrons. The runs last tens of picoseconds in small boxes, so surviving them shows that nothing happens quickly, and says nothing of slow decomposition.

### The box

Relaxed again in the learned potential, the cell has 16 atoms, with a = 2.732, b = 2.732 and c = 35.305 Å, α = 87.8°, β = 87.8° and γ = 60.0°. Its volume is 14.247 Å³ per atom, 0.1% less than in r²SCAN+rVV10. This is the smallest cell with its shortest edges, and all directions below refer to it.

| Atom | Element | x | y | z |
| --- | --- | --- | --- | --- |
| 1 | Pd | 0.8625 | 0.8625 | 0.4125 |
| 2 | Pd | 0.9056 | 0.9056 | 0.2832 |
| 3 | Pd | 0.2174 | 0.2174 | 0.3478 |
| 4 | Pd | 0.1744 | 0.1744 | 0.4768 |
| 5 | Pd | 0.4863 | 0.4863 | 0.5411 |
| 6 | Pd | 0.1313 | 0.1313 | 0.6061 |
| 7 | Os | 0.3619 | 0.3619 | 0.9142 |
| 8 | Os | 0.7566 | 0.7566 | 0.7302 |
| 9 | Os | 0.4029 | 0.4029 | 0.7913 |
| 10 | Os | 0.7157 | 0.7157 | 0.8530 |
| 11 | Os | 0.2802 | 0.2802 | 0.1593 |
| 12 | Os | 0.6749 | 0.6749 | 0.9753 |
| 13 | Os | 0.3212 | 0.3212 | 0.0365 |
| 14 | Os | 0.6340 | 0.6340 | 0.0981 |
| 15 | Os | 0.5935 | 0.5935 | 0.2194 |
| 16 | Os | 0.4433 | 0.4433 | 0.6701 |

It was repeated 6×5×1 times, which gives 480 atoms and a box 11.8 Å wide at its narrowest. The time step was 3 fs, set by the lightest atom.

### Heating until it flows

Three independent runs began at 100 K and were heated at 20 K/ps at zero pressure, with the cell free to change size and shape. The first run's table has every element. Each row is a mean over 2 ps. An element's order is the projection of its 20 strongest Bragg amplitudes on those of the crystal at rest, Re Σ F(hkl) F₀(hkl)* / Σ |F₀(hkl)|². Vibration lowers it gently, and melting takes it to 0. Its move is the mean squared shift, in Å², of its atoms' mean positions since two rows before. The order counts as lost from where its mean over the atoms stays under 0.25, which sliding layers or turning groups can bring about too. The box flows from where every element's move stays over 1.5 Å².

| T (K) | Enthalpy (meV/atom) | V (Å³/atom) | Pd order | Os order | Mean order | Pd move | Os move |
| --- | --- | --- | --- | --- | --- | --- | --- |
| 120 | 0.0 | 14.281 | 0.99 | 1.00 | 0.99 | 0.00 | 0.00 |
| 160 | 10.3 | 14.288 | 0.99 | 0.99 | 0.99 | 0.00 | 0.00 |
| 199 | 21.8 | 14.310 | 0.99 | 0.99 | 0.99 | 0.00 | 0.00 |
| 239 | 31.4 | 14.322 | 0.98 | 0.99 | 0.99 | 0.00 | 0.00 |
| 279 | 40.5 | 14.333 | 0.98 | 0.99 | 0.99 | 0.00 | 0.00 |
| 319 | 53.8 | 14.351 | 0.98 | 0.99 | 0.98 | 0.00 | 0.00 |
| 358 | 61.7 | 14.357 | 0.97 | 0.99 | 0.98 | 0.00 | 0.00 |
| 398 | 71.0 | 14.355 | 0.97 | 0.99 | 0.98 | 0.00 | 0.00 |
| 438 | 80.1 | 14.368 | 0.96 | 0.98 | 0.98 | 0.00 | 0.00 |
| 478 | 92.7 | 14.385 | 0.96 | 0.98 | 0.98 | 0.00 | 0.00 |
| 518 | 102.1 | 14.401 | 0.96 | 0.98 | 0.97 | 0.00 | 0.00 |
| 557 | 111.9 | 14.420 | 0.96 | 0.98 | 0.97 | 0.00 | 0.00 |
| 597 | 123.3 | 14.431 | 0.96 | 0.98 | 0.97 | 0.00 | 0.00 |
| 637 | 136.8 | 14.450 | 0.96 | 0.98 | 0.97 | 0.00 | 0.00 |
| 677 | 149.4 | 14.463 | 0.94 | 0.97 | 0.96 | 0.00 | 0.00 |
| 716 | 156.4 | 14.463 | 0.95 | 0.97 | 0.96 | 0.00 | 0.00 |
| 756 | 166.2 | 14.490 | 0.94 | 0.97 | 0.96 | 0.00 | 0.00 |
| 796 | 180.8 | 14.506 | 0.94 | 0.97 | 0.96 | 0.00 | 0.00 |
| 836 | 188.6 | 14.512 | 0.95 | 0.97 | 0.96 | 0.00 | 0.00 |
| 876 | 202.3 | 14.525 | 0.93 | 0.97 | 0.95 | 0.00 | 0.00 |
| 915 | 215.7 | 14.565 | 0.93 | 0.97 | 0.95 | 0.00 | 0.00 |
| 955 | 227.0 | 14.562 | 0.93 | 0.96 | 0.95 | 0.00 | 0.00 |
| 995 | 229.6 | 14.567 | 0.93 | 0.96 | 0.95 | 0.00 | 0.00 |
| 1035 | 246.1 | 14.576 | 0.93 | 0.96 | 0.95 | 0.00 | 0.00 |
| 1074 | 252.0 | 14.594 | 0.93 | 0.96 | 0.95 | 0.00 | 0.00 |
| 1114 | 256.8 | 14.600 | 0.92 | 0.95 | 0.94 | 0.00 | 0.00 |
| 1154 | 274.9 | 14.613 | 0.92 | 0.96 | 0.94 | 0.00 | 0.00 |
| 1194 | 288.5 | 14.633 | 0.93 | 0.96 | 0.94 | 0.00 | 0.00 |
| 1234 | 295.4 | 14.632 | 0.92 | 0.96 | 0.94 | 0.00 | 0.00 |
| 1273 | 310.7 | 14.669 | 0.91 | 0.95 | 0.94 | 0.00 | 0.00 |
| 1313 | 324.8 | 14.684 | 0.91 | 0.95 | 0.93 | 0.00 | 0.00 |
| 1353 | 329.8 | 14.673 | 0.90 | 0.95 | 0.93 | 0.00 | 0.00 |
| 1393 | 340.1 | 14.695 | 0.91 | 0.95 | 0.93 | 0.00 | 0.00 |
| 1433 | 355.2 | 14.747 | 0.90 | 0.94 | 0.93 | 0.00 | 0.00 |
| 1472 | 364.5 | 14.754 | 0.90 | 0.94 | 0.92 | 0.00 | 0.00 |
| 1512 | 374.5 | 14.747 | 0.89 | 0.94 | 0.92 | 0.01 | 0.00 |
| 1552 | 381.8 | 14.749 | 0.87 | 0.93 | 0.91 | 0.01 | 0.00 |
| 1592 | 402.5 | 14.797 | 0.87 | 0.94 | 0.91 | 0.00 | 0.00 |
| 1631 | 410.8 | 14.821 | 0.87 | 0.93 | 0.90 | 0.01 | 0.01 |
| 1671 | 423.4 | 14.800 | 0.88 | 0.93 | 0.91 | 0.01 | 0.00 |
| 1711 | 442.5 | 14.860 | 0.88 | 0.93 | 0.91 | 0.01 | 0.01 |
| 1751 | 457.7 | 14.898 | 0.87 | 0.93 | 0.91 | 0.02 | 0.01 |
| 1791 | 459.5 | 14.859 | 0.85 | 0.92 | 0.89 | 0.01 | 0.00 |
| 1830 | 476.0 | 14.921 | 0.84 | 0.92 | 0.89 | 0.03 | 0.01 |
| 1870 | 501.7 | 14.924 | 0.82 | 0.91 | 0.88 | 0.01 | 0.00 |
| 1910 | 501.7 | 14.950 | 0.80 | 0.91 | 0.87 | 0.01 | 0.00 |
| 1950 | 498.6 | 14.938 | 0.81 | 0.89 | 0.86 | 0.02 | 0.01 |
| 1989 | 508.5 | 14.946 | 0.83 | 0.91 | 0.88 | 0.01 | 0.00 |
| 2029 | 528.2 | 15.015 | 0.83 | 0.91 | 0.88 | 0.01 | 0.00 |
| 2069 | 538.1 | 14.985 | 0.72 | 0.89 | 0.83 | 0.10 | 0.03 |
| 2109 | 554.4 | 15.004 | 0.47 | 0.79 | 0.67 | 0.40 | 0.08 |
| 2149 | 555.5 | 14.980 | 0.48 | 0.80 | 0.68 | 0.14 | 0.03 |
| 2188 | 563.4 | 15.037 | 0.54 | 0.83 | 0.72 | 0.02 | 0.01 |
| 2228 | 570.2 | 15.028 | 0.52 | 0.82 | 0.71 | 0.02 | 0.01 |
| 2268 | 578.6 | 15.028 | 0.46 | 0.79 | 0.66 | 0.02 | 0.01 |
| 2308 | 613.2 | 15.143 | 0.51 | 0.83 | 0.71 | 0.04 | 0.01 |
| 2347 | 629.8 | 15.169 | 0.40 | 0.79 | 0.65 | 0.60 | 0.06 |
| 2387 | 643.4 | 15.204 | 0.38 | 0.80 | 0.64 | 0.43 | 0.05 |
| 2427 | 649.2 | 15.158 | 0.39 | 0.76 | 0.62 | 0.02 | 0.01 |
| 2467 | 662.9 | 15.188 | 0.38 | 0.75 | 0.61 | 0.02 | 0.01 |
| 2507 | 667.6 | 15.215 | 0.42 | 0.81 | 0.66 | 0.03 | 0.01 |
| 2546 | 688.0 | 15.221 | 0.24 | 0.63 | 0.48 | 0.12 | 0.04 |
| 2586 | 690.4 | 15.223 | 0.12 | 0.51 | 0.37 | 0.40 | 0.14 |
| 2626 | 732.1 | 15.299 | 0.15 | 0.52 | 0.38 | 0.11 | 0.02 |
| 2666 | 768.0 | 15.439 | 0.15 | 0.43 | 0.33 | 0.18 | 0.02 |
| 2705 | 773.8 | 15.454 | 0.10 | 0.40 | 0.29 | 1.10 | 0.05 |
| 2745 | 804.7 | 15.705 | 0.05 | 0.40 | 0.27 | 4.46 | 0.07 |
| 2785 | 846.2 | 15.906 | 0.05 | 0.29 | 0.20 | 8.21 | 0.14 |
| 2825 | 859.6 | 15.855 | 0.08 | 0.26 | 0.19 | 11.20 | 0.15 |
| 2865 | 861.4 | 15.823 | 0.05 | 0.29 | 0.20 | 11.49 | 0.04 |
| 2904 | 868.5 | 15.939 | 0.02 | 0.28 | 0.18 | 12.54 | 0.02 |
| 2944 | 913.9 | 16.030 | 0.06 | 0.26 | 0.18 | 14.57 | 0.06 |
| 2984 | 904.6 | 15.990 | 0.07 | 0.24 | 0.18 | 17.19 | 0.13 |
| 3024 | 914.9 | 15.988 | 0.04 | 0.25 | 0.17 | 15.84 | 0.05 |
| 3064 | 941.0 | 16.099 | 0.02 | 0.19 | 0.13 | 16.25 | 0.55 |
| 3103 | 975.8 | 16.151 | 0.05 | 0.20 | 0.14 | 20.91 | 0.37 |
| 3143 | 1011.9 | 16.291 | 0.00 | 0.20 | 0.13 | 19.77 | 0.02 |
| 3183 | 991.0 | 16.208 | 0.02 | 0.23 | 0.15 | 24.86 | 0.09 |
| 3223 | 1025.9 | 16.261 | 0.02 | 0.23 | 0.15 | 28.07 | 0.15 |
| 3262 | 1030.0 | 16.263 | 0.02 | 0.19 | 0.13 | 24.00 | 0.06 |
| 3302 | 1045.5 | 16.231 | 0.01 | 0.24 | 0.15 | 18.70 | 0.14 |
| 3342 | 1043.7 | 16.323 | 0.03 | 0.38 | 0.25 | 21.41 | 0.75 |
| 3382 | 1065.6 | 16.268 | 0.05 | 0.57 | 0.38 | 26.03 | 0.96 |
| 3422 | 1104.9 | 16.375 | 0.02 | 0.58 | 0.37 | 19.83 | 0.63 |
| 3461 | 1124.6 | 16.571 | 0.03 | 0.48 | 0.31 | 20.33 | 1.01 |
| 3501 | 1143.5 | 16.485 | 0.03 | 0.46 | 0.30 | 25.09 | 0.52 |
| 3541 | 1189.7 | 16.633 | 0.03 | 0.37 | 0.24 | 28.00 | 0.65 |
| 3581 | 1192.2 | 16.626 | 0.03 | 0.29 | 0.20 | 23.78 | 1.40 |
| 3620 | 1274.1 | 16.876 | 0.06 | 0.24 | 0.17 | 22.64 | 1.59 |
| 3660 | 1285.3 | 16.815 | 0.05 | 0.29 | 0.20 | 25.59 | 2.07 |
| 3700 | 1318.5 | 16.783 | 0.05 | 0.34 | 0.23 | 25.75 | 2.63 |
| 3740 | 1333.1 | 16.880 | 0.02 | 0.29 | 0.19 | 25.32 | 2.61 |
| 3780 | 1409.6 | 17.149 | 0.04 | 0.27 | 0.18 | 28.55 | 3.18 |
| 3819 | 1456.4 | 17.167 | 0.05 | 0.30 | 0.20 | 30.30 | 4.88 |

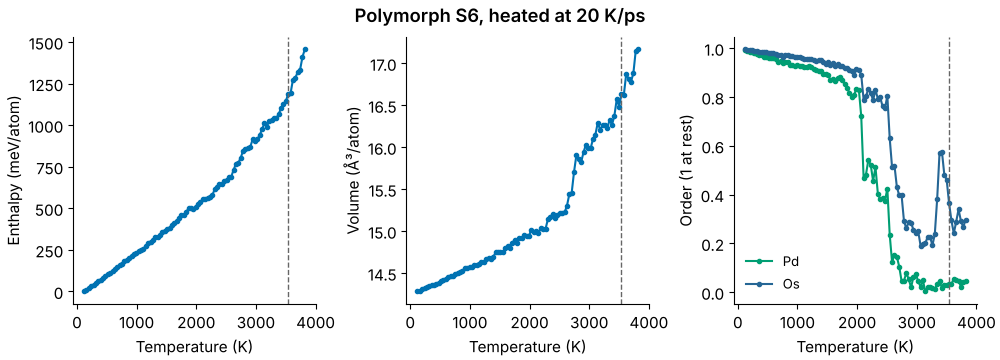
The enthalpy (from the first point), volume and each element's order as polymorph S6 is heated at 20 K/ps in the learned potential. The dashed line, at 3541 K, is where the order's mean over the atoms falls under 0.25 for good.

Heated at 20 K/ps, the crystal lost its order at about 3541 K, and all its atoms flowed from about 3620 K. A perfect crystal with no surface superheats at this rate, so it would melt below where it flowed.

Another run, with the order's mean over the atoms, and the least move among the elements:

| T (K) | Enthalpy (meV/atom) | V (Å³/atom) | Mean order | Move |
| --- | --- | --- | --- | --- |
| 120 | 0.0 | 14.283 | 1.00 | 0.00 |
| 160 | 9.8 | 14.300 | 0.99 | 0.00 |
| 199 | 19.8 | 14.307 | 0.99 | 0.00 |
| 239 | 30.5 | 14.319 | 0.99 | 0.00 |
| 279 | 43.2 | 14.332 | 0.99 | 0.00 |
| 319 | 52.5 | 14.339 | 0.99 | 0.00 |
| 358 | 62.8 | 14.356 | 0.98 | 0.00 |
| 398 | 74.5 | 14.365 | 0.98 | 0.00 |
| 438 | 84.7 | 14.383 | 0.98 | 0.00 |
| 478 | 93.3 | 14.412 | 0.98 | 0.00 |
| 518 | 100.8 | 14.410 | 0.98 | 0.00 |
| 557 | 112.2 | 14.427 | 0.98 | 0.00 |
| 597 | 125.1 | 14.438 | 0.97 | 0.00 |
| 637 | 135.4 | 14.451 | 0.97 | 0.00 |
| 677 | 143.4 | 14.450 | 0.97 | 0.00 |
| 716 | 160.3 | 14.481 | 0.97 | 0.00 |
| 756 | 166.7 | 14.484 | 0.96 | 0.00 |
| 796 | 181.2 | 14.497 | 0.96 | 0.00 |
| 836 | 187.7 | 14.507 | 0.96 | 0.00 |
| 876 | 195.2 | 14.515 | 0.96 | 0.00 |
| 915 | 209.7 | 14.539 | 0.96 | 0.00 |
| 955 | 215.2 | 14.560 | 0.95 | 0.00 |
| 995 | 235.8 | 14.556 | 0.95 | 0.00 |
| 1035 | 245.9 | 14.583 | 0.95 | 0.00 |
| 1074 | 251.9 | 14.574 | 0.95 | 0.00 |
| 1114 | 262.5 | 14.604 | 0.95 | 0.00 |
| 1154 | 272.0 | 14.616 | 0.95 | 0.00 |
| 1194 | 277.4 | 14.635 | 0.94 | 0.00 |
| 1234 | 304.5 | 14.660 | 0.94 | 0.00 |
| 1273 | 308.2 | 14.673 | 0.93 | 0.00 |
| 1313 | 309.3 | 14.665 | 0.94 | 0.00 |
| 1353 | 330.8 | 14.703 | 0.93 | 0.00 |
| 1393 | 337.3 | 14.685 | 0.93 | 0.00 |
| 1433 | 345.7 | 14.726 | 0.93 | 0.00 |
| 1472 | 366.4 | 14.731 | 0.93 | 0.00 |
| 1512 | 373.3 | 14.746 | 0.92 | 0.00 |
| 1552 | 393.4 | 14.780 | 0.92 | 0.01 |
| 1592 | 405.6 | 14.806 | 0.91 | 0.00 |
| 1631 | 410.2 | 14.793 | 0.91 | 0.00 |
| 1671 | 414.8 | 14.824 | 0.91 | 0.00 |
| 1711 | 428.3 | 14.846 | 0.91 | 0.01 |
| 1751 | 450.0 | 14.865 | 0.90 | 0.00 |
| 1791 | 454.0 | 14.868 | 0.91 | 0.01 |
| 1830 | 464.8 | 14.869 | 0.90 | 0.00 |
| 1870 | 489.9 | 14.923 | 0.88 | 0.01 |
| 1910 | 501.2 | 14.948 | 0.86 | 0.01 |
| 1950 | 522.3 | 14.965 | 0.83 | 0.00 |
| 1989 | 513.6 | 14.981 | 0.65 | 0.14 |
| 2029 | 546.7 | 14.994 | 0.69 | 0.03 |
| 2069 | 548.1 | 15.024 | 0.66 | 0.04 |
| 2109 | 556.1 | 14.975 | 0.61 | 0.08 |
| 2149 | 550.7 | 15.003 | 0.63 | 0.02 |
| 2188 | 569.4 | 15.044 | 0.60 | 0.00 |
| 2228 | 586.1 | 15.049 | 0.63 | 0.00 |
| 2268 | 612.6 | 15.115 | 0.68 | 0.01 |
| 2308 | 612.8 | 15.099 | 0.65 | 0.00 |
| 2347 | 615.8 | 15.095 | 0.67 | 0.01 |
| 2387 | 644.3 | 15.179 | 0.72 | 0.05 |
| 2427 | 678.2 | 15.298 | 0.63 | 0.06 |
| 2467 | 692.4 | 15.284 | 0.61 | 0.01 |
| 2507 | 681.9 | 15.258 | 0.63 | 0.00 |
| 2546 | 687.7 | 15.244 | 0.63 | 0.01 |
| 2586 | 694.6 | 15.246 | 0.55 | 0.03 |
| 2626 | 716.5 | 15.300 | 0.38 | 0.09 |
| 2666 | 765.1 | 15.504 | 0.39 | 0.03 |
| 2705 | 809.2 | 15.743 | 0.54 | 0.13 |
| 2745 | 824.5 | 15.842 | 0.50 | 0.19 |
| 2785 | 834.7 | 15.835 | 0.45 | 0.04 |
| 2825 | 864.5 | 15.861 | 0.47 | 0.01 |
| 2865 | 872.8 | 15.919 | 0.46 | 0.01 |
| 2904 | 889.9 | 15.988 | 0.44 | 0.06 |
| 2944 | 925.0 | 16.021 | 0.33 | 0.14 |
| 2984 | 936.5 | 16.068 | 0.34 | 0.05 |
| 3024 | 965.6 | 16.178 | 0.30 | 0.01 |
| 3064 | 962.4 | 16.129 | 0.35 | 0.01 |
| 3103 | 987.5 | 16.276 | 0.23 | 0.05 |
| 3143 | 1002.2 | 16.193 | 0.19 | 0.19 |
| 3183 | 980.1 | 16.187 | 0.17 | 0.06 |
| 3223 | 992.4 | 16.223 | 0.15 | 0.07 |
| 3262 | 1013.2 | 16.234 | 0.14 | 0.12 |
| 3302 | 1008.6 | 16.182 | 0.12 | 0.11 |
| 3342 | 1055.1 | 16.335 | 0.14 | 0.10 |
| 3382 | 1086.3 | 16.397 | 0.12 | 0.22 |
| 3422 | 1109.2 | 16.495 | 0.09 | 0.13 |
| 3461 | 1087.5 | 16.488 | 0.08 | 0.19 |
| 3501 | 1107.0 | 16.566 | 0.07 | 0.13 |
| 3541 | 1144.6 | 16.573 | 0.06 | 0.42 |
| 3581 | 1182.3 | 16.611 | 0.09 | 0.66 |
| 3620 | 1193.2 | 16.634 | 0.06 | 0.84 |
| 3660 | 1210.1 | 16.644 | 0.08 | 1.30 |
| 3700 | 1285.6 | 16.882 | 0.05 | 1.45 |
| 3740 | 1339.8 | 16.900 | 0.08 | 2.70 |
| 3780 | 1356.7 | 16.844 | 0.10 | 3.25 |
| 3819 | 1382.4 | 16.934 | 0.12 | 3.82 |

Another run, with the order's mean over the atoms, and the least move among the elements:

| T (K) | Enthalpy (meV/atom) | V (Å³/atom) | Mean order | Move |
| --- | --- | --- | --- | --- |
| 120 | 0.0 | 14.276 | 0.99 | 0.00 |
| 160 | 10.1 | 14.287 | 0.99 | 0.00 |
| 199 | 21.0 | 14.308 | 0.99 | 0.00 |
| 239 | 30.9 | 14.319 | 0.99 | 0.00 |
| 279 | 42.5 | 14.336 | 0.99 | 0.00 |
| 319 | 49.0 | 14.340 | 0.99 | 0.00 |
| 358 | 61.8 | 14.357 | 0.98 | 0.00 |
| 398 | 70.9 | 14.364 | 0.98 | 0.00 |
| 438 | 84.6 | 14.376 | 0.98 | 0.00 |
| 478 | 94.6 | 14.398 | 0.98 | 0.00 |
| 518 | 104.3 | 14.397 | 0.98 | 0.00 |
| 557 | 116.2 | 14.431 | 0.97 | 0.00 |
| 597 | 123.9 | 14.439 | 0.97 | 0.00 |
| 637 | 136.1 | 14.432 | 0.97 | 0.00 |
| 677 | 146.2 | 14.445 | 0.97 | 0.00 |
| 716 | 156.5 | 14.469 | 0.97 | 0.00 |
| 756 | 165.8 | 14.485 | 0.97 | 0.00 |
| 796 | 179.8 | 14.508 | 0.96 | 0.00 |
| 836 | 185.1 | 14.508 | 0.96 | 0.00 |
| 876 | 198.6 | 14.513 | 0.96 | 0.00 |
| 915 | 212.4 | 14.542 | 0.96 | 0.00 |
| 955 | 219.4 | 14.539 | 0.95 | 0.00 |
| 995 | 231.1 | 14.558 | 0.95 | 0.00 |
| 1035 | 248.0 | 14.603 | 0.95 | 0.00 |
| 1074 | 252.3 | 14.602 | 0.95 | 0.00 |
| 1114 | 258.8 | 14.589 | 0.95 | 0.00 |
| 1154 | 261.1 | 14.582 | 0.94 | 0.00 |
| 1194 | 290.4 | 14.647 | 0.93 | 0.00 |
| 1234 | 294.2 | 14.644 | 0.93 | 0.00 |
| 1273 | 303.4 | 14.650 | 0.93 | 0.00 |
| 1313 | 321.3 | 14.674 | 0.92 | 0.00 |
| 1353 | 336.3 | 14.711 | 0.92 | 0.00 |
| 1393 | 343.6 | 14.723 | 0.92 | 0.00 |
| 1433 | 347.0 | 14.720 | 0.92 | 0.00 |
| 1472 | 362.6 | 14.732 | 0.92 | 0.00 |
| 1512 | 375.4 | 14.758 | 0.91 | 0.00 |
| 1552 | 385.3 | 14.774 | 0.92 | 0.00 |
| 1592 | 403.0 | 14.790 | 0.91 | 0.00 |
| 1631 | 406.4 | 14.804 | 0.91 | 0.00 |
| 1671 | 420.6 | 14.841 | 0.90 | 0.00 |
| 1711 | 435.6 | 14.853 | 0.90 | 0.00 |
| 1751 | 447.1 | 14.844 | 0.90 | 0.00 |
| 1791 | 452.6 | 14.872 | 0.88 | 0.01 |
| 1830 | 460.9 | 14.872 | 0.75 | 0.05 |
| 1870 | 475.6 | 14.869 | 0.61 | 0.10 |
| 1910 | 497.5 | 14.940 | 0.65 | 0.01 |
| 1950 | 531.8 | 14.983 | 0.63 | 0.00 |
| 1989 | 533.6 | 14.990 | 0.64 | 0.00 |
| 2029 | 522.5 | 15.006 | 0.63 | 0.00 |
| 2069 | 544.3 | 15.031 | 0.66 | 0.00 |
| 2109 | 558.1 | 15.018 | 0.65 | 0.00 |
| 2149 | 560.4 | 15.010 | 0.61 | 0.01 |
| 2188 | 569.7 | 15.007 | 0.63 | 0.01 |
| 2228 | 575.6 | 15.042 | 0.69 | 0.01 |
| 2268 | 584.0 | 15.000 | 0.70 | 0.01 |
| 2308 | 612.6 | 15.085 | 0.66 | 0.00 |
| 2347 | 608.7 | 15.085 | 0.66 | 0.00 |
| 2387 | 618.4 | 15.098 | 0.62 | 0.00 |
| 2427 | 636.3 | 15.157 | 0.62 | 0.06 |
| 2467 | 664.0 | 15.216 | 0.63 | 0.12 |
| 2507 | 684.4 | 15.254 | 0.53 | 0.15 |
| 2546 | 702.9 | 15.271 | 0.61 | 0.05 |
| 2586 | 717.6 | 15.280 | 0.61 | 0.01 |
| 2626 | 712.2 | 15.257 | 0.62 | 0.01 |
| 2666 | 742.2 | 15.335 | 0.64 | 0.01 |
| 2705 | 751.1 | 15.385 | 0.70 | 0.04 |
| 2745 | 771.7 | 15.426 | 0.62 | 0.01 |
| 2785 | 842.1 | 15.745 | 0.48 | 0.09 |
| 2825 | 853.8 | 15.851 | 0.42 | 0.07 |
| 2865 | 881.8 | 15.966 | 0.28 | 0.21 |
| 2904 | 916.1 | 15.951 | 0.32 | 0.08 |
| 2944 | 906.4 | 15.997 | 0.31 | 0.14 |
| 2984 | 920.0 | 16.088 | 0.31 | 0.21 |
| 3024 | 950.0 | 16.103 | 0.29 | 0.08 |
| 3064 | 947.6 | 16.063 | 0.22 | 0.24 |
| 3103 | 977.6 | 16.190 | 0.19 | 0.20 |
| 3143 | 986.9 | 16.259 | 0.17 | 0.16 |
| 3183 | 1004.4 | 16.193 | 0.17 | 0.25 |
| 3223 | 999.4 | 16.186 | 0.22 | 0.35 |
| 3262 | 1079.4 | 16.323 | 0.21 | 0.20 |
| 3302 | 1046.4 | 16.202 | 0.20 | 0.27 |
| 3342 | 1094.1 | 16.426 | 0.21 | 0.38 |
| 3382 | 1107.0 | 16.368 | 0.32 | 0.92 |
| 3422 | 1165.7 | 16.621 | 0.28 | 1.07 |
| 3461 | 1135.0 | 16.545 | 0.30 | 1.23 |
| 3501 | 1112.1 | 16.319 | 0.19 | 1.48 |
| 3541 | 1176.2 | 16.478 | 0.16 | 1.45 |
| 3581 | 1250.1 | 16.761 | 0.20 | 1.25 |
| 3620 | 1260.6 | 16.798 | 0.19 | 1.85 |
| 3660 | 1222.2 | 16.639 | 0.17 | 1.78 |
| 3700 | 1248.1 | 16.711 | 0.23 | 2.10 |
| 3740 | 1277.6 | 16.767 | 0.25 | 2.21 |
| 3780 | 1332.5 | 16.933 | 0.23 | 2.29 |
| 3819 | 1386.7 | 17.052 | 0.24 | 4.06 |

Read in the same way, the runs give:

| Run | Order lost (K) | Flows (K) |
| --- | --- | --- |
| 1 | 3541 | 3620 |
| 2 | 3103 | 3740 |
| 3 | 3501 | 3620 |

Over 3 independent heating runs the order was lost at 3382 ± 140 K. That error is the runs' scatter, and leaves out the potential's own. It is the standard error of the mean, or half the step between rows if that is larger.

The heating gave no melt. So there is no melting point, and the heating gives only an upper bound on where this structure survives.

### Runs at fixed temperatures

Independent runs began from the crystal at rest. Each settled for 10 ps and was measured for 20 ps at zero pressure, and then ran for 20 ps in its mean cell with a weak thermostat, so that the vibrations are undisturbed. The temperatures were chosen from the runs above. The enthalpy is measured from the crystal at rest, and errors are from five blocks.

| T set (K) | T found (K) | Enthalpy (meV/atom) | V (Å³/atom) | a (Å) | b (Å) | c (Å) | α (°) | β (°) | γ (°) |
| --- | --- | --- | --- | --- | --- | --- | --- | --- | --- |
| 300 | 300 | 78.2 ± 0.4 | 14.338 ± 0.003 | 2.737 ± 0.001 | 2.737 ± 0.001 | 35.396 ± 0.004 | 87.80 ± 0.03 | 87.81 ± 0.03 | 59.99 ± 0.01 |
| 975 | 972 | 257.8 ± 1.7 | 14.561 ± 0.005 | 2.749 ± 0.001 | 2.749 ± 0.001 | 35.622 ± 0.009 | 87.86 ± 0.04 | 87.76 ± 0.04 | 60.02 ± 0.02 |
| 1650 | 1671 | 453.8 ± 3.2 | 14.828 ± 0.007 | 2.762 ± 0.001 | 2.761 ± 0.001 | 35.944 ± 0.014 | 87.88 ± 0.11 | 87.72 ± 0.02 | 60.06 ± 0.02 |
| 2300 | 2271 | 627.6 ± 2.0 | 15.076 ± 0.006 | 2.775 ± 0.001 | 2.775 ± 0.002 | 36.304 ± 0.010 | 85.48 ± 0.10 | 85.59 ± 0.12 | 60.04 ± 0.05 |
| 2975 | 2983 | 954.0 ± 2.1 | 16.053 ± 0.022 | 2.775 ± 0.001 | 2.766 ± 0.003 | 39.057 ± 0.094 | 82.81 ± 1.04 | 88.76 ± 0.48 | 60.00 ± 0.05 |

A run that is still changing shows a drift. These are successive tenths of each measured stretch, as the enthalpy in meV per atom and V in Å³ per atom.

| Tenth | 300 K | 975 K | 1650 K | 2300 K | 2975 K |
| --- | --- | --- | --- | --- | --- |
| 1 | 78.1, 14.345 | 263.3, 14.586 | 452.6, 14.816 | 634.7, 15.063 | 952.0, 16.034 |
| 2 | 78.8, 14.350 | 265.3, 14.573 | 449.1, 14.819 | 629.4, 15.072 | 941.6, 16.035 |
| 3 | 77.2, 14.339 | 255.6, 14.549 | 464.0, 14.865 | 626.5, 15.109 | 964.2, 16.132 |
| 4 | 77.6, 14.332 | 252.3, 14.550 | 459.3, 14.838 | 635.6, 15.071 | 953.3, 16.099 |
| 5 | 80.7, 14.342 | 254.8, 14.561 | 463.4, 14.817 | 629.7, 15.084 | 948.3, 15.984 |
| 6 | 78.9, 14.341 | 258.4, 14.554 | 459.5, 14.853 | 611.8, 15.066 | 956.8, 16.023 |
| 7 | 77.7, 14.331 | 258.5, 14.560 | 445.0, 14.810 | 625.8, 15.052 | 964.9, 16.022 |
| 8 | 78.1, 14.334 | 253.9, 14.554 | 447.7, 14.825 | 629.1, 15.065 | 949.4, 16.007 |
| 9 | 77.2, 14.335 | 258.6, 14.566 | 457.5, 14.827 | 616.2, 15.051 | 955.6, 16.112 |
| 10 | 78.1, 14.327 | 257.2, 14.559 | 440.2, 14.811 | 637.4, 15.127 | 953.8, 16.079 |

Straight lines were put through the runs at 300, 975 and 1650 K. They take the two coldest runs, and further ones for as long as the framework stands, no element diffuses and the relaxed frame stays within 3 meV per atom of the coldest's (below). A line's slope is Σ (T − T̄) y / Σ (T − T̄)², where T is the temperature found and Σ (T − T̄)² = 939942 K². With y = ln V, the volume's expansion is 23.062/939942 = 25 ± 1 × 10⁻⁶/K. The same for a, b and c gives 7 ± 1, 6 ± 1 and 11 ± 1 × 10⁻⁶/K. With y the enthalpy in meV, the heat capacity is 257543/939942 = 0.2740 meV/K per atom, or 3.18 ± 0.04 k. The errors are from the blocks' errors, or from the points' scatter about the line where that is larger. These are means over that range with classical nuclei, and a classical harmonic crystal has exactly 3 k.

### Whether it survives

The last frame of each run was relaxed at 0 K, cell and all. A crystal that only vibrated returns to its starting energy, one that gathered defects ends above it, and an end below it is a lower structure or distortion that this box can hold. The framework counts as standing if the order's mean over the atoms is over 0.2 and some element's is over 0.3.

| T (K) | Pd order | Os order | Mean order | Relaxed energy (meV/atom) | Relaxed V (Å³/atom) | Atoms off their sites |
| --- | --- | --- | --- | --- | --- | --- |
| 300 | 0.98 | 0.99 | 0.99 | 0.0 | 14.246 | 0 |
| 975 | 0.94 | 0.97 | 0.95 | 0.0 | 14.247 | 0 |
| 1650 | 0.84 | 0.93 | 0.90 | 0.0 | 14.247 | 0 |
| 2300 | 0.27 | 0.78 | 0.59 | -6.4 | 14.229 | 90 Pd |
| 2975 | 0.00 | 0.29 | 0.18 | 40.7 | 14.435 | 176 Pd, 150 Os |

The framework stood for 50 ps at 300, 975, 1650 and 2300 K. It lost most or all of its order at 2975 K, whether by melting, by groups that turn or slide, or by a change of structure. Relaxed at 0 K, the last frame from 300, 975 and 1650 K returned to the starting structure. That from 2300 K ended 6.4 meV per atom below the starting structure, with 90 atoms more than 0.7 Å from any starting site of their element. That from 2975 K ended 40.7 meV per atom above the starting structure, with 326 atoms more than 0.7 Å from any starting site of their element. No element's own diffusion was resolved while the framework stood.

Lost order needn't be melting: an element whose atoms stay, or that keeps a reflection well above chance (2/√atoms), is still ordered, as when groups turn or layers or chains slide. Its size is the Bragg amplitude per atom, at most 1, over three frames from the last fifth of the run, and only reflections over chance or 0.5 at rest are searched.

| T (K) | element | atoms | beyond 2 Å | beyond 6 Å | its strongest reflection | at rest | at the end | chance can give |
| --- | --- | --- | --- | --- | --- | --- | --- | --- |
| 2975 | Pd | 180 | 180 | 164 | 0 0 1 | 0.78 | 0.72 | 0.15 |
| 2975 | Os | 300 | 5 | 0 | 1 1 10 | 0.26 | 0.78 | 0.12 |

### Thermal motion

The atoms' paths were followed over the last 40 ps of each run.

The mean squared displacement of Pd, in Å²:

| Time (ps) | 300 K | 975 K | 1650 K | 2300 K | 2975 K |
| --- | --- | --- | --- | --- | --- |
| 0.05 | 0.015 | 0.049 | 0.087 | 0.117 | 0.161 |
| 0.10 | 0.034 | 0.116 | 0.213 | 0.293 | 0.462 |
| 0.15 | 0.034 | 0.126 | 0.253 | 0.366 | 0.744 |
| 0.26 | 0.027 | 0.103 | 0.232 | 0.373 | 1.276 |
| 0.46 | 0.027 | 0.105 | 0.229 | 0.386 | 2.301 |
| 0.77 | 0.030 | 0.113 | 0.237 | 0.402 | 3.833 |
| 1.33 | 0.026 | 0.097 | 0.223 | 0.390 | 6.695 |
| 2.29 | 0.027 | 0.105 | 0.236 | 0.371 | 11.925 |
| 3.98 | 0.026 | 0.104 | 0.233 | 0.358 | 21.534 |
| 6.02 | 0.028 | 0.097 | 0.226 | 0.372 | 32.995 |
| 8.01 | 0.025 | 0.102 | 0.224 | 0.372 | 43.444 |
| 10.00 | 0.028 | 0.104 | 0.222 | 0.394 | 53.224 |
| 11.98 | 0.026 | 0.098 | 0.231 | 0.379 | 62.588 |
| 13.97 | 0.025 | 0.103 | 0.228 | 0.381 | 71.788 |
| 16.01 | 0.026 | 0.104 | 0.230 | 0.391 | 81.266 |

The mean squared displacement of Os, in Å²:

| Time (ps) | 300 K | 975 K | 1650 K | 2300 K | 2975 K |
| --- | --- | --- | --- | --- | --- |
| 0.05 | 0.008 | 0.027 | 0.046 | 0.066 | 0.086 |
| 0.10 | 0.017 | 0.058 | 0.102 | 0.151 | 0.206 |
| 0.15 | 0.013 | 0.047 | 0.092 | 0.147 | 0.222 |
| 0.26 | 0.010 | 0.035 | 0.065 | 0.101 | 0.185 |
| 0.46 | 0.011 | 0.039 | 0.077 | 0.123 | 0.217 |
| 0.77 | 0.011 | 0.040 | 0.083 | 0.132 | 0.246 |
| 1.33 | 0.011 | 0.039 | 0.078 | 0.124 | 0.261 |
| 2.29 | 0.012 | 0.040 | 0.079 | 0.125 | 0.290 |
| 3.98 | 0.011 | 0.040 | 0.080 | 0.126 | 0.351 |
| 6.02 | 0.012 | 0.039 | 0.075 | 0.127 | 0.448 |
| 8.01 | 0.011 | 0.041 | 0.078 | 0.120 | 0.528 |
| 10.00 | 0.012 | 0.040 | 0.079 | 0.122 | 0.544 |
| 11.98 | 0.011 | 0.039 | 0.081 | 0.131 | 0.561 |
| 13.97 | 0.011 | 0.041 | 0.077 | 0.126 | 0.519 |
| 16.01 | 0.011 | 0.039 | 0.079 | 0.117 | 0.477 |

U is the variance of an atom's position along one direction, for the atoms that kept to one site, with their mean position over each picosecond within 1 Å of it, and B = 8π²U is the thermal factor that diffraction would measure. Their errors are from the scatter among copies of one site, and from how far the run was off its temperature, and are doubled, since the copies don't move independently. The counts and the furthest move compare an atom's mean position in the last picosecond with that in the first, so they leave out vibration and fast turning. D is a sixth of the slope of the mean squared displacement, between a tenth and four tenths of the run. It is resolved if it's over three times its error, from resampling the atoms, and ten atoms went beyond 2 Å, or if it's over twice its error and five went beyond 6 Å. The element then diffuses if two went beyond 6 Å, and otherwise D is an upper limit. Short of that, it changes place if any atom went beyond 2 Å, and strays if over a quarter of its atoms didn't keep to one site. Otherwise it vibrates, off its site if half its atoms ended over 0.5 Å from any. A run that lost its order gets no D, which would not be this crystal's.

| T (K) | Element | Atoms | Kept one site | Median from a site (Å) | U (Å²) | B (Å²) | Over 2 Å | Over 6 Å | Furthest (Å) | D (cm²/s) | Verdict |
| --- | --- | --- | --- | --- | --- | --- | --- | --- | --- | --- | --- |
| 300 | Pd | 180 | 180 | 0.02 | 0.0044 ± 0.0001 | 0.35 ± 0.01 | 0 | 0 | 0.0 | not resolved | vibrates |
| 300 | Os | 300 | 300 | 0.01 | 0.0019 ± 0.0001 | 0.15 ± 0.01 | 0 | 0 | 0.0 | not resolved | vibrates |
| 975 | Pd | 180 | 180 | 0.04 | 0.0169 ± 0.0002 | 1.34 ± 0.01 | 0 | 0 | 0.1 | not resolved | vibrates |
| 975 | Os | 300 | 300 | 0.03 | 0.0066 ± 0.0001 | 0.52 ± 0.01 | 0 | 0 | 0.1 | not resolved | vibrates |
| 1650 | Pd | 180 | 180 | 0.13 | 0.0375 ± 0.0010 | 2.96 ± 0.08 | 0 | 0 | 0.3 | not resolved | vibrates |
| 1650 | Os | 300 | 300 | 0.08 | 0.0129 ± 0.0003 | 1.02 ± 0.03 | 0 | 0 | 0.1 | not resolved | vibrates |
| 2300 | Pd | 180 | 90 | 0.92 | 0.0520 ± 0.0014 | 4.10 ± 0.11 | 0 | 0 | 0.4 | not resolved | strays |
| 2300 | Os | 300 | 300 | 0.27 | 0.0204 ± 0.0005 | 1.61 ± 0.04 | 0 | 0 | 0.2 | not resolved | vibrates |
| 2975 | Pd | 180 | 0 | 1.28 | none | none | 180 | 164 | 33.0 | not given | order lost |
| 2975 | Os | 300 | 120 | 0.78 | 0.0294 ± 0.0002 | 2.32 ± 0.02 | 5 | 0 | 5.7 | not given | order lost |

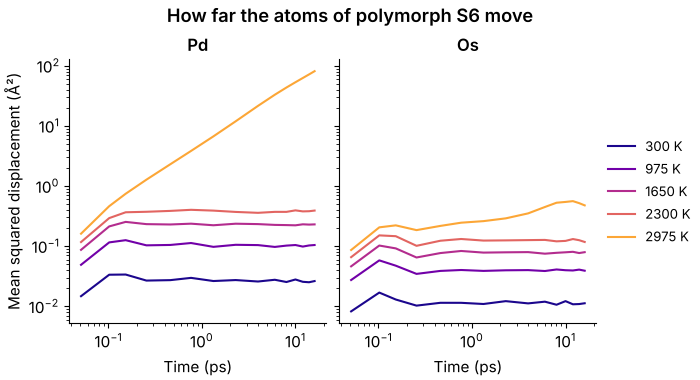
Each element's mean squared displacement against time in polymorph S6, with no defects put in. A level line is bounded motion, such as vibration or a group's turning, and one that keeps rising is hopping, diffusion or the sliding of layers or chains, or, in a run that lost its order, flow.

### Radial distributions

g(r) is the density of one element's atoms at a distance r from another's, over their mean density. It was gathered in the mean cell in steps of 0.05 Å, and is printed in steps of 0.1 Å from the first that isn't empty.

At 300 K:

| r (Å) | Pd–Pd | Pd–Os | Os–Os |
| --- | --- | --- | --- |
| 2.45 | 0 | 0 | 0 |
| 2.55 | 0.70 | 0.02 | 1.11 |
| 2.65 | 9.95 | 0.46 | 12.33 |
| 2.75 | 21.54 | 1.35 | 13.22 |
| 2.85 | 10.33 | 0.54 | 1.73 |
| 2.95 | 1.47 | 0.04 | 0.02 |
| 3.05 | 0.08 | 0 | 0 |
| 3.15 | 0 | 0 | 0 |
| 3.25 | 0 | 0 | 0 |
| 3.35 | 0 | 0 | 0 |
| 3.45 | 0 | 0 | 0 |
| 3.55 | 0 | 0 | 0 |
| 3.65 | 0.15 | 0.01 | 0.09 |
| 3.75 | 1.21 | 0.14 | 2.08 |
| 3.85 | 3.70 | 0.56 | 3.98 |
| 3.95 | 3.60 | 0.43 | 0.59 |
| 4.05 | 1.22 | 0.06 | 0.01 |
| 4.15 | 0.12 | 0 | 0.03 |
| 4.25 | 0.01 | 0 | 0.53 |
| 4.35 | 0.02 | 0 | 0.87 |
| 4.45 | 0.26 | 0.03 | 0.13 |
| 4.55 | 1.40 | 0.26 | 0.32 |
| 4.65 | 5.50 | 0.89 | 5.08 |
| 4.75 | 9.94 | 1.18 | 7.33 |
| 4.85 | 5.88 | 0.56 | 1.05 |
| 4.95 | 1.19 | 0.08 | 0.19 |
| 5.05 | 0.12 | 0 | 2.49 |
| 5.15 | 0.41 | 0.03 | 3.57 |
| 5.25 | 2.00 | 0.25 | 0.46 |
| 5.35 | 3.86 | 0.57 | 0.32 |
| 5.45 | 4.13 | 0.45 | 2.21 |
| 5.55 | 2.44 | 0.19 | 1.09 |
| 5.65 | 0.58 | 0.06 | 0.04 |
| 5.75 | 0.06 | 0 | 0 |
| 5.85 | 0.05 | 0.01 | 0 |

At 975 K:

| r (Å) | Pd–Pd | Pd–Os | Os–Os |
| --- | --- | --- | --- |
| 2.35 | 0.06 | 0 | 0.01 |
| 2.45 | 0.84 | 0.02 | 0.31 |
| 2.55 | 4.19 | 0.17 | 3.25 |
| 2.65 | 9.68 | 0.55 | 9.43 |
| 2.75 | 12.03 | 0.75 | 9.93 |
| 2.85 | 9.47 | 0.57 | 4.58 |
| 2.95 | 5.05 | 0.26 | 0.98 |
| 3.05 | 2.05 | 0.07 | 0.12 |
| 3.15 | 0.63 | 0.01 | 0.01 |
| 3.25 | 0.17 | 0 | 0 |
| 3.35 | 0.06 | 0 | 0 |
| 3.45 | 0.10 | 0 | 0 |
| 3.55 | 0.28 | 0.02 | 0.07 |
| 3.65 | 0.75 | 0.08 | 0.53 |
| 3.75 | 1.39 | 0.19 | 1.76 |
| 3.85 | 2.00 | 0.31 | 2.52 |
| 3.95 | 2.18 | 0.32 | 1.48 |
| 4.05 | 1.74 | 0.20 | 0.39 |
| 4.15 | 1.00 | 0.08 | 0.18 |
| 4.25 | 0.50 | 0.02 | 0.43 |
| 4.35 | 0.46 | 0.03 | 0.58 |
| 4.45 | 1.04 | 0.12 | 0.49 |
| 4.55 | 2.55 | 0.35 | 1.30 |
| 4.65 | 4.38 | 0.65 | 3.74 |
| 4.75 | 5.50 | 0.78 | 4.98 |
| 4.85 | 4.88 | 0.62 | 2.99 |
| 4.95 | 3.37 | 0.32 | 1.38 |
| 5.05 | 1.85 | 0.14 | 1.93 |
| 5.15 | 1.40 | 0.12 | 2.43 |
| 5.25 | 1.86 | 0.22 | 1.49 |
| 5.35 | 2.65 | 0.36 | 0.90 |
| 5.45 | 2.96 | 0.39 | 1.29 |
| 5.55 | 2.46 | 0.27 | 1.22 |
| 5.65 | 1.59 | 0.14 | 0.49 |
| 5.75 | 0.90 | 0.08 | 0.09 |
| 5.85 | 0.71 | 0.13 | 0.11 |

At 1650 K:

| r (Å) | Pd–Pd | Pd–Os | Os–Os |
| --- | --- | --- | --- |
| 2.25 | 0.05 | 0 | 0 |
| 2.35 | 0.48 | 0.01 | 0.06 |
| 2.45 | 2.19 | 0.07 | 0.88 |
| 2.55 | 5.21 | 0.27 | 3.95 |
| 2.65 | 8.08 | 0.49 | 7.80 |
| 2.75 | 8.73 | 0.57 | 8.21 |
| 2.85 | 7.47 | 0.46 | 5.15 |
| 2.95 | 5.37 | 0.30 | 2.10 |
| 3.05 | 3.28 | 0.16 | 0.59 |
| 3.15 | 1.87 | 0.07 | 0.13 |
| 3.25 | 0.93 | 0.03 | 0.02 |
| 3.35 | 0.58 | 0.01 | 0 |
| 3.45 | 0.47 | 0.02 | 0.03 |
| 3.55 | 0.58 | 0.05 | 0.18 |
| 3.65 | 0.80 | 0.10 | 0.68 |
| 3.75 | 1.11 | 0.18 | 1.46 |
| 3.85 | 1.38 | 0.22 | 1.93 |
| 3.95 | 1.54 | 0.25 | 1.55 |
| 4.05 | 1.45 | 0.20 | 0.78 |
| 4.15 | 1.28 | 0.13 | 0.41 |
| 4.25 | 1.14 | 0.08 | 0.39 |
| 4.35 | 1.21 | 0.09 | 0.51 |
| 4.45 | 1.71 | 0.18 | 0.73 |
| 4.55 | 2.48 | 0.34 | 1.58 |
| 4.65 | 3.39 | 0.52 | 3.07 |
| 4.75 | 3.93 | 0.59 | 3.92 |
| 4.85 | 3.91 | 0.53 | 3.30 |
| 4.95 | 3.33 | 0.40 | 2.23 |
| 5.05 | 2.76 | 0.27 | 1.95 |
| 5.15 | 2.31 | 0.22 | 2.00 |
| 5.25 | 2.14 | 0.24 | 1.68 |
| 5.35 | 2.27 | 0.28 | 1.26 |
| 5.45 | 2.34 | 0.30 | 1.18 |
| 5.55 | 2.21 | 0.26 | 1.09 |
| 5.65 | 1.91 | 0.21 | 0.70 |
| 5.75 | 1.58 | 0.17 | 0.31 |
| 5.85 | 1.35 | 0.20 | 0.26 |

At 2300 K:

| r (Å) | Pd–Pd | Pd–Os | Os–Os |
| --- | --- | --- | --- |
| 2.15 | 0.01 | 0 | 0 |
| 2.25 | 0.17 | 0 | 0.02 |
| 2.35 | 1.04 | 0.03 | 0.23 |
| 2.45 | 3.04 | 0.12 | 1.44 |
| 2.55 | 5.33 | 0.29 | 4.09 |
| 2.65 | 7.00 | 0.41 | 6.81 |
| 2.75 | 7.36 | 0.47 | 6.93 |
| 2.85 | 6.50 | 0.42 | 5.08 |
| 2.95 | 4.94 | 0.29 | 2.71 |
| 3.05 | 3.54 | 0.19 | 1.22 |
| 3.15 | 2.42 | 0.11 | 0.41 |
| 3.25 | 1.54 | 0.06 | 0.13 |
| 3.35 | 1.05 | 0.05 | 0.05 |
| 3.45 | 0.85 | 0.04 | 0.10 |
| 3.55 | 0.79 | 0.06 | 0.29 |
| 3.65 | 0.86 | 0.10 | 0.69 |
| 3.75 | 1.08 | 0.16 | 1.23 |
| 3.85 | 1.17 | 0.19 | 1.57 |
| 3.95 | 1.29 | 0.19 | 1.44 |
| 4.05 | 1.33 | 0.18 | 0.99 |
| 4.15 | 1.33 | 0.15 | 0.61 |
| 4.25 | 1.35 | 0.12 | 0.49 |
| 4.35 | 1.54 | 0.14 | 0.58 |
| 4.45 | 1.93 | 0.20 | 0.91 |
| 4.55 | 2.47 | 0.32 | 1.63 |
| 4.65 | 3.02 | 0.45 | 2.62 |
| 4.75 | 3.42 | 0.51 | 3.26 |
| 4.85 | 3.47 | 0.50 | 3.14 |
| 4.95 | 3.37 | 0.43 | 2.60 |
| 5.05 | 2.97 | 0.34 | 2.20 |
| 5.15 | 2.61 | 0.27 | 1.96 |
| 5.25 | 2.22 | 0.22 | 1.72 |
| 5.35 | 2.02 | 0.22 | 1.41 |
| 5.45 | 1.91 | 0.23 | 1.22 |
| 5.55 | 1.83 | 0.22 | 1.04 |
| 5.65 | 1.74 | 0.21 | 0.77 |
| 5.75 | 1.69 | 0.23 | 0.52 |
| 5.85 | 1.69 | 0.27 | 0.45 |
| 5.95 | 1.74 | 0.34 | 0.64 |

At 2975 K:

| r (Å) | Pd–Pd | Pd–Os | Os–Os |
| --- | --- | --- | --- |
| 2.05 | 0.01 | 0 | 0 |
| 2.15 | 0.11 | 0 | 0.01 |
| 2.25 | 0.60 | 0.03 | 0.07 |
| 2.35 | 1.88 | 0.10 | 0.56 |
| 2.45 | 3.40 | 0.20 | 1.99 |
| 2.55 | 4.65 | 0.30 | 4.42 |
| 2.65 | 5.00 | 0.33 | 6.40 |
| 2.75 | 4.91 | 0.32 | 6.26 |
| 2.85 | 4.17 | 0.29 | 4.87 |
| 2.95 | 3.59 | 0.23 | 3.09 |
| 3.05 | 2.93 | 0.20 | 1.65 |
| 3.15 | 2.49 | 0.15 | 0.76 |
| 3.25 | 2.18 | 0.14 | 0.33 |
| 3.35 | 1.89 | 0.12 | 0.18 |
| 3.45 | 1.71 | 0.12 | 0.24 |
| 3.55 | 1.57 | 0.12 | 0.43 |
| 3.65 | 1.44 | 0.12 | 0.79 |
| 3.75 | 1.46 | 0.13 | 1.14 |
| 3.85 | 1.43 | 0.14 | 1.36 |
| 3.95 | 1.46 | 0.14 | 1.30 |
| 4.05 | 1.48 | 0.17 | 1.07 |
| 4.15 | 1.56 | 0.16 | 0.78 |
| 4.25 | 1.64 | 0.19 | 0.66 |
| 4.35 | 1.75 | 0.21 | 0.78 |
| 4.45 | 1.89 | 0.24 | 1.23 |
| 4.55 | 1.99 | 0.26 | 1.91 |
| 4.65 | 2.10 | 0.30 | 2.61 |
| 4.75 | 2.25 | 0.31 | 3.04 |
| 4.85 | 2.33 | 0.32 | 2.97 |
| 4.95 | 2.39 | 0.32 | 2.56 |
| 5.05 | 2.38 | 0.31 | 2.22 |
| 5.15 | 2.37 | 0.32 | 1.99 |
| 5.25 | 2.34 | 0.30 | 1.79 |
| 5.35 | 2.24 | 0.30 | 1.67 |
| 5.45 | 2.17 | 0.28 | 1.49 |
| 5.55 | 2.09 | 0.27 | 1.20 |
| 5.65 | 1.95 | 0.27 | 0.91 |
| 5.75 | 1.93 | 0.26 | 0.69 |
| 5.85 | 1.84 | 0.26 | 0.65 |

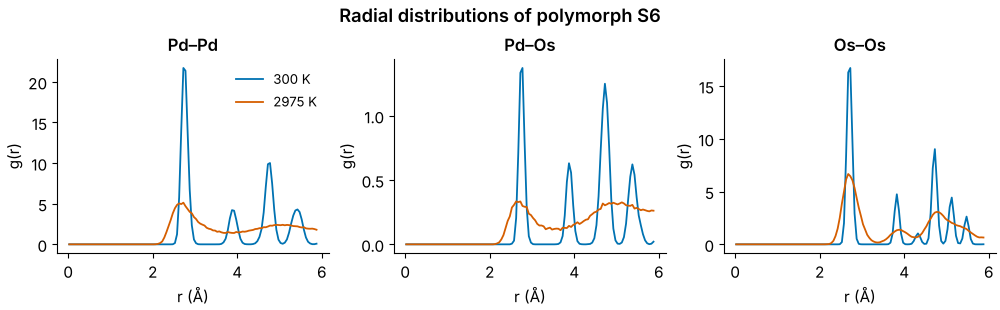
The radial distribution of each pair of elements in polymorph S6, at 300 and 2975 K.

The number of neighbours is the integral of 4πr²ρ g(r) out to the minimum after the first peak, on the finer steps. A peak under 0.8 doesn't count, and a pair is left out unless g(r), smoothed, then falls to under 1 and under 0.6 of the peak within the range gathered.

| T (K) | Pair | Peak (Å) | Height | Minimum (Å) | Of the second round the first | Of the first round the second |
| --- | --- | --- | --- | --- | --- | --- |
| 300 | Pd–Pd | 2.73 | 21.7 | 3.30 | 11.00 | 11.00 |
| 975 | Pd–Pd | 2.73 | 12.3 | 3.40 | 11.01 | 11.01 |
| 1650 | Pd–Pd | 2.73 | 8.9 | 3.45 | 11.06 | 11.06 |
| 2300 | Pd–Pd | 2.73 | 7.5 | 3.55 | 11.26 | 11.26 |
| 300 | Pd–Os | 2.78 | 1.4 | 3.20 | 1.00 | 0.60 |
| 300 | Os–Os | 2.73 | 16.7 | 3.15 | 11.40 | 11.40 |
| 975 | Os–Os | 2.73 | 10.9 | 3.35 | 11.40 | 11.40 |
| 1650 | Os–Os | 2.73 | 8.7 | 3.35 | 11.40 | 11.40 |
| 2300 | Os–Os | 2.73 | 7.2 | 3.40 | 11.41 | 11.41 |
| 2975 | Os–Os | 2.68 | 6.7 | 3.40 | 11.31 | 11.31 |

### Vibrational spectra

Each element's spectrum is the power of the Fourier transform of its velocities, in overlapping windows of 4 ps, with the frequencies corrected for the time step. For comparison the 1440 harmonic modes of the same box were found at 0 K by finite displacements, up to 7.1 THz, and none is imaginary beyond 0.3i THz. The difference between the two is from expansion and anharmonic motion.

The spectrum of Pd in 1/THz, smoothed by a Gaussian of σ = 0.15 THz, up to 8.1 THz and without the empty rows:

| THz | Harmonic | 300 K | 975 K | 1650 K | 2300 K | 2975 K |
| --- | --- | --- | --- | --- | --- | --- |
| 0.12 | 0.003 | 0.000 | 0.000 | 0.001 | 0.002 | 0.132 |
| 0.38 | 0.001 | 0.002 | 0.003 | 0.006 | 0.009 | 0.135 |
| 0.62 | 0.008 | 0.006 | 0.007 | 0.010 | 0.016 | 0.141 |
| 0.88 | 0.007 | 0.006 | 0.008 | 0.014 | 0.024 | 0.146 |
| 1.12 | 0.002 | 0.006 | 0.012 | 0.026 | 0.043 | 0.150 |
| 1.38 | 0.015 | 0.021 | 0.031 | 0.053 | 0.071 | 0.152 |
| 1.62 | 0.033 | 0.051 | 0.056 | 0.076 | 0.094 | 0.154 |
| 1.88 | 0.061 | 0.064 | 0.073 | 0.088 | 0.110 | 0.156 |
| 2.12 | 0.056 | 0.056 | 0.082 | 0.107 | 0.131 | 0.157 |
| 2.38 | 0.063 | 0.065 | 0.096 | 0.137 | 0.157 | 0.158 |
| 2.62 | 0.090 | 0.092 | 0.129 | 0.177 | 0.185 | 0.158 |
| 2.88 | 0.123 | 0.133 | 0.183 | 0.213 | 0.209 | 0.155 |
| 3.12 | 0.182 | 0.194 | 0.231 | 0.231 | 0.226 | 0.151 |
| 3.38 | 0.250 | 0.240 | 0.257 | 0.244 | 0.235 | 0.147 |
| 3.62 | 0.274 | 0.258 | 0.266 | 0.257 | 0.233 | 0.143 |
| 3.88 | 0.280 | 0.275 | 0.267 | 0.249 | 0.216 | 0.138 |
| 4.12 | 0.290 | 0.279 | 0.247 | 0.216 | 0.192 | 0.135 |
| 4.38 | 0.260 | 0.248 | 0.208 | 0.184 | 0.175 | 0.131 |
| 4.62 | 0.189 | 0.202 | 0.185 | 0.171 | 0.165 | 0.126 |
| 4.88 | 0.182 | 0.189 | 0.180 | 0.164 | 0.159 | 0.120 |
| 5.12 | 0.197 | 0.206 | 0.171 | 0.160 | 0.160 | 0.114 |
| 5.38 | 0.186 | 0.191 | 0.171 | 0.165 | 0.162 | 0.108 |
| 5.62 | 0.156 | 0.171 | 0.191 | 0.171 | 0.159 | 0.100 |
| 5.88 | 0.195 | 0.208 | 0.211 | 0.170 | 0.153 | 0.092 |
| 6.12 | 0.285 | 0.259 | 0.209 | 0.158 | 0.138 | 0.083 |
| 6.38 | 0.293 | 0.245 | 0.173 | 0.134 | 0.115 | 0.073 |
| 6.62 | 0.200 | 0.168 | 0.118 | 0.100 | 0.090 | 0.064 |
| 6.88 | 0.094 | 0.085 | 0.067 | 0.068 | 0.066 | 0.055 |
| 7.12 | 0.021 | 0.030 | 0.037 | 0.046 | 0.050 | 0.048 |
| 7.38 | 0.002 | 0.011 | 0.024 | 0.034 | 0.040 | 0.041 |
| 7.62 | 0.000 | 0.006 | 0.017 | 0.026 | 0.032 | 0.035 |
| 7.88 | 0.000 | 0.004 | 0.013 | 0.020 | 0.025 | 0.030 |
| 8.12 | 0.000 | 0.004 | 0.011 | 0.016 | 0.020 | 0.026 |

The spectrum of Os in 1/THz, smoothed by a Gaussian of σ = 0.15 THz, up to 8.1 THz and without the empty rows:

| THz | Harmonic | 300 K | 975 K | 1650 K | 2300 K | 2975 K |
| --- | --- | --- | --- | --- | --- | --- |
| 0.12 | 0.005 | 0.000 | 0.000 | 0.000 | 0.001 | 0.004 |
| 0.38 | 0.001 | 0.001 | 0.001 | 0.002 | 0.003 | 0.010 |
| 0.62 | 0.004 | 0.005 | 0.003 | 0.004 | 0.006 | 0.014 |
| 0.88 | 0.004 | 0.005 | 0.003 | 0.004 | 0.007 | 0.016 |
| 1.12 | 0.001 | 0.004 | 0.003 | 0.006 | 0.009 | 0.021 |
| 1.38 | 0.006 | 0.007 | 0.006 | 0.008 | 0.013 | 0.031 |
| 1.62 | 0.006 | 0.009 | 0.009 | 0.012 | 0.022 | 0.046 |
| 1.88 | 0.007 | 0.012 | 0.020 | 0.025 | 0.036 | 0.063 |
| 2.12 | 0.021 | 0.022 | 0.036 | 0.044 | 0.052 | 0.077 |
| 2.38 | 0.037 | 0.034 | 0.046 | 0.056 | 0.065 | 0.092 |
| 2.62 | 0.046 | 0.042 | 0.052 | 0.068 | 0.084 | 0.116 |
| 2.88 | 0.049 | 0.054 | 0.065 | 0.095 | 0.122 | 0.154 |
| 3.12 | 0.073 | 0.088 | 0.101 | 0.141 | 0.179 | 0.201 |
| 3.38 | 0.133 | 0.137 | 0.158 | 0.207 | 0.242 | 0.244 |
| 3.62 | 0.186 | 0.186 | 0.226 | 0.277 | 0.282 | 0.267 |
| 3.88 | 0.254 | 0.253 | 0.287 | 0.296 | 0.292 | 0.275 |
| 4.12 | 0.301 | 0.301 | 0.309 | 0.278 | 0.290 | 0.278 |
| 4.38 | 0.289 | 0.295 | 0.295 | 0.273 | 0.288 | 0.277 |
| 4.62 | 0.298 | 0.269 | 0.276 | 0.290 | 0.295 | 0.266 |
| 4.88 | 0.288 | 0.268 | 0.296 | 0.309 | 0.289 | 0.246 |
| 5.12 | 0.292 | 0.299 | 0.323 | 0.298 | 0.263 | 0.230 |
| 5.38 | 0.309 | 0.332 | 0.300 | 0.264 | 0.246 | 0.230 |
| 5.62 | 0.299 | 0.304 | 0.262 | 0.254 | 0.253 | 0.223 |
| 5.88 | 0.251 | 0.267 | 0.267 | 0.271 | 0.230 | 0.177 |
| 6.12 | 0.247 | 0.295 | 0.280 | 0.221 | 0.145 | 0.110 |
| 6.38 | 0.316 | 0.281 | 0.197 | 0.111 | 0.071 | 0.067 |
| 6.62 | 0.224 | 0.155 | 0.076 | 0.043 | 0.038 | 0.047 |
| 6.88 | 0.049 | 0.041 | 0.021 | 0.022 | 0.026 | 0.034 |
| 7.12 | 0.002 | 0.006 | 0.010 | 0.016 | 0.020 | 0.027 |
| 7.38 | 0.000 | 0.002 | 0.008 | 0.013 | 0.017 | 0.022 |
| 7.62 | 0.000 | 0.002 | 0.007 | 0.011 | 0.014 | 0.018 |
| 7.88 | 0.000 | 0.002 | 0.006 | 0.009 | 0.012 | 0.015 |
| 8.12 | 0.000 | 0.002 | 0.005 | 0.008 | 0.011 | 0.013 |

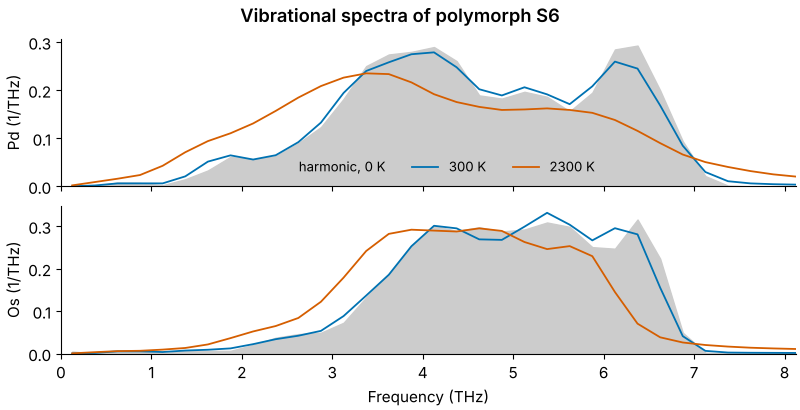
Each element's vibrational spectrum in polymorph S6, from its velocities at 300 and 2300 K, over the harmonic spectrum of the same box at 0 K (grey). Each curve has an area of 1.

Each element's mean frequency is the first moment of its spectrum before smoothing, from 0.2 THz to a quarter above the highest harmonic mode. Broad tails count in it, so it can rise while the peaks fall. The table has it in THz, with the error from the scatter between parts of the run, and its change from the harmonic one.

| Element | Harmonic | 300 K | 975 K | 1650 K | 2300 K | 2975 K |
| --- | --- | --- | --- | --- | --- | --- |
| Pd | 4.61 | 4.58 ± 0.02 (−0.6%) | 4.42 ± 0.01 (−4.0%) | 4.26 ± 0.02 (−7.5%) | 4.17 ± 0.02 (−9.5%) | 3.45 ± 0.02 (−25.0%) |
| Os | 4.93 | 4.91 ± 0.01 (−0.4%) | 4.77 ± 0.02 (−3.2%) | 4.62 ± 0.02 (−6.2%) | 4.49 ± 0.01 (−9.0%) | 4.32 ± 0.01 (−12.5%) |
